# Simulated properties of Nb2V6SnO21, polymorph F2

The nominal charges in Nb2V6SnO21 are Nb +5, V +5, Sn +2 and O -2. A structure search gave the polymorphs and their orderings their names. “The learned potential” is the interatomic potential of that search. Our DFT code, like VASP, is a plane-wave DFT code. r²SCAN+EpsX is a hybrid whose share of exact exchange is set by the crystal's calculated ε∞. These logs supplement a report on the compound, whose other calculations supply the inputs that aren't derived here.

F2-1, one ordering of polymorph F2, as relaxed in r²SCAN+rVV10 with no U, in fractional coordinates:
P-1; a 9.388, b 9.785, c 10.434, α 72.0, β 86.0, γ 69.5
Nb 2i 0.055 0.947 0.163
Nb 2i 0.604 0.717 0.150
V 2i 0.654 0.255 0.558
V 2i 0.490 0.613 0.771
V 2i 0.004 0.574 0.249
V 2i 0.688 0.064 0.119
V 2i 0.819 0.933 0.445
V 2i 0.848 0.732 0.866
Sn 2i 0.705 0.619 0.478
O 2i 0.975 0.834 0.530
O 2i 0.519 0.646 0.594
O 2i 0.382 0.489 0.818
O 2i 0.887 0.520 0.609
O 2i 0.521 0.709 0.338
O 2i 0.277 0.901 0.511
O 2i 0.282 0.599 0.501
O 2i 0.281 0.178 0.249
O 2i 0.349 0.470 0.150
O 2i 0.862 0.975 0.265
O 2i 0.764 0.714 0.023
O 2i 0.703 0.827 0.463
O 2i 0.960 0.845 0.855
O 2i 0.213 0.853 0.285
O 2i 0.438 0.813 0.041
O 2i 0.859 0.045 0.013
O 2i 0.815 0.619 0.298
O 2i 0.609 0.216 0.198
O 2i 0.039 0.453 0.149
O 2i 0.621 0.921 0.162
O 2i 0.036 0.737 0.171
Nb has 5 or 6 O at 1.78–2.24 Å (uncounted ones from 2.32); V has 4 or 5 O at 1.58–2.10 Å, not counting any longer bonds; Sn has 6 O at 1.98–2.09 Å.
By those neighbours, the Nb polyhedra share edges with one another and form isolated groups; the V polyhedra share corners with one another and form isolated groups; no two Sn share an anion. All the bonds between cations and anions together form a three-dimensional network.

A calculation below may use another cell or other axes, or relax the structure again.

## Magnetism of Nb2V6SnO21, polymorph F2

These runs look for the magnetic ground state. They fix a Hubbard U, try several fillings of the open shells, and go on to compare spin orders where there are any to compare.

Starting structure, polymorph F2 (state F2-1), as r²SCAN+rVV10 relaxed it
atoms  volume (Å³ an atom)
60     14.220

Our DFT code, linear response in r²SCAN+U, polymorph F2, in a first state, with U in = V 4.0 eV, cell repeated 1×1×1
Crystal: 60 atoms, lattice volume = 853.217 Å³
V (atom 42 and its equivalents): n₀ = 3.0849, χ₀ = -0.3704 eV⁻¹, χ = -0.1275 eV⁻¹, U = 5.145 eV
V (atom 44 and its equivalents): n₀ = 3.1437, χ₀ = -0.5112 eV⁻¹, χ = -0.1335 eV⁻¹, U = 5.535 eV
V (atom 46 and its equivalents): n₀ = 3.1037, χ₀ = -0.5128 eV⁻¹, χ = -0.1335 eV⁻¹, U = 5.541 eV
V (atom 47 and its equivalents): n₀ = 3.0942, χ₀ = -0.3675 eV⁻¹, χ = -0.1272 eV⁻¹, U = 5.142 eV
V (atom 48 and its equivalents): n₀ = 3.1520, χ₀ = -0.5120 eV⁻¹, χ = -0.1332 eV⁻¹, U = 5.554 eV
V (atom 49 and its equivalents): n₀ = 3.1366, χ₀ = -0.5095 eV⁻¹, χ = -0.1330 eV⁻¹, U = 5.554 eV

Our DFT code, linear response in r²SCAN+U, polymorph F2, in the lowest state of the search below, with U in = V 5.41 eV, cell repeated 1×1×1
Crystal: 60 atoms, lattice volume = 853.217 Å³
V (atom 42 and its equivalents): n₀ = 3.0367, χ₀ = -0.3578 eV⁻¹, χ = -0.1262 eV⁻¹, U = 5.130 eV
V (atom 44 and its equivalents): n₀ = 3.1031, χ₀ = -0.5037 eV⁻¹, χ = -0.1331 eV⁻¹, U = 5.530 eV
V (atom 46 and its equivalents): n₀ = 3.0640, χ₀ = -0.5113 eV⁻¹, χ = -0.1333 eV⁻¹, U = 5.549 eV
V (atom 47 and its equivalents): n₀ = 3.0466, χ₀ = -0.3556 eV⁻¹, χ = -0.1259 eV⁻¹, U = 5.131 eV
V (atom 48 and its equivalents): n₀ = 3.1118, χ₀ = -0.5046 eV⁻¹, χ = -0.1328 eV⁻¹, U = 5.548 eV
V (atom 49 and its equivalents): n₀ = 3.0964, χ₀ = -0.5066 eV⁻¹, χ = -0.1327 eV⁻¹, U = 5.562 eV

U by element, polymorph F2. The U used comes from the state before the last search, as the mean over that element's sites, and the last column is how far it moves when recalculated in that search's lowest state
element  U used (eV)  from             change (eV)
V        5.41         linear response  0.0

Occupation-matrix control in r²SCAN+U, polymorph F2, V with 1 electrons on four of the cell's twelve V ions, over which the whole cell's energy is shared, while the others start as they last ended: 5 of 5 starts converged (the shell has 5 high-spin fillings), and the lowest 5 are listed
start            above lowest (eV an ion)  gap (eV)  moments (μB)
↑ xz, ↓ none     0.0000                    2.90      V |m| 0.00 to 0.76
↑ xy, ↓ none     0.0000                    2.90      V |m| 0.00 to 0.76
↑ z2, ↓ none     0.0000                    2.90      V |m| 0.00 to 0.76
↑ x2-y2, ↓ none  0.0000                    2.90      V |m| 0.00 to 0.76
↑ yz, ↓ none     0.7175                    1.70      V |m| 0.00 to 0.71

Occupation-matrix control in r²SCAN+U, polymorph F2, V with 0 electrons on eight of the cell's twelve V ions, over which the whole cell's energy is shared, while the others start as they last ended: 1 of 1 starts converged (the shell has 1 high-spin filling), and the lowest 1 are listed
start           above lowest (eV an ion)  gap (eV)  moments (μB)
↑ none, ↓ none  0.0000                    2.90      V |m| 0.00 to 0.76

Our DFT code, U-ramping in r²SCAN+U, polymorph F2 (some columns)
ramp step   1: up U = 0.0000 eV  F+E_penalty+E_count = -89258.89335998 eV  (n_scf = 22, accepted)
ramp step   2: up U = 0.2500 eV  F+E_penalty+E_count = -89255.85559943 eV  (n_scf = 13, accepted)
ramp step   3: up U = 0.5000 eV  F+E_penalty+E_count = -89252.82646793 eV  (n_scf = 13, accepted)
ramp step   4: up U = 1.0000 eV  F+E_penalty+E_count = -89246.79246536 eV  (n_scf = 15, accepted)
ramp step   5: up U = 1.5000 eV  F+E_penalty+E_count = -89240.78877006 eV  (n_scf = 15, accepted)
ramp step   6: up U = 2.2500 eV  F+E_penalty+E_count = -89231.83643634 eV  (n_scf = 17, accepted)
ramp step   7: up U = 3.0000 eV  F+E_penalty+E_count = -89222.94507845 eV  (n_scf = 18, accepted)
ramp step   8: up U = 3.7500 eV  F+E_penalty+E_count = -89214.11319373 eV  (n_scf = 18, accepted)
ramp step   9: up U = 4.5000 eV  F+E_penalty+E_count = -89205.34057033 eV  (n_scf = 19, accepted)
ramp step  10: up U = 5.2500 eV  F+E_penalty+E_count = -89196.62791933 eV  (n_scf = 20, accepted)
ramp step  11: up U = 5.4100 eV  F+E_penalty+E_count = -89194.77710735 eV  (n_scf = 16, accepted)

The routes to the ground state at that U, polymorph F2. Each is named for its start, which the run is free to leave. The fillings tried have the nominal charge's count of electrons, or one within an electron of it. Where none of them beat the state that the search began with, an element's lowest filling is that state's
route                          E (eV)        gap (eV)  moments (μB)
lowest of all                  -89194.77711  2.901     V |m| 0.00 to 0.76
each element's lowest filling  -89194.77711  2.901     V |m| 0.00 to 0.76
Our code's search              -89194.7771   2.901     V |m| 0.00 to 0.76
U-ramping                      -89194.77711  2.901     V |m| 0.00 to 0.76

The state that goes on, after relaxation of the cell and atoms in r²SCAN+U+D4, polymorph F2
state      atoms  volume (Å³ an atom)  space group  E (eV)        gap (eV)  moments (μB)
filling 1  60     14.396               P-1          -89199.04411  2.954     O |m| 0.00 to 0.10 V |m| 0.00 to 0.78

The primitive cell to which the supercells and wavevectors below refer, and its spins, polymorph F2
a =   9.4218   0.0089   0.0274  (Å; length 9.422)
b =   3.4411   9.2296   0.0046  (Å; length 9.850)
c =   0.7634   3.1815   9.9365  (Å; length 10.461)
element  fractional position   moment (μB)
V        0.6537 0.2559 0.5556  +0.78
V        0.3467 0.7446 0.4440  +0.78
V        0.6888 0.0655 0.1200  +0.78
V        0.3115 0.9350 0.8797  +0.78

Collinear spin orders in r²SCAN+U, polymorph F2: the lowest 14 of 23, each against parallel spins in its own supercell (rows of the matrix on the primitive cell)
supercell    spins     above parallel (meV a primitive cell)  gap (eV)
110/020/001  uuuudddd  0.205                                  3.03
100/020/001  uuuudddd  0.824                                  3.03
100/011/002  uudddduu  1.112                                  3.02
101/010/002  uudddduu  1.253                                  3.05
101/011/002  uuuudddd  1.317                                  3.00
101/010/002  uuuddddu  1.476                                  3.00
101/010/002  uuuudddd  1.492                                  3.02
100/010/001  uuud      1.504                                  3.03
100/011/002  uuuudddd  1.617                                  2.99
101/011/002  uudddduu  1.665                                  3.03
100/010/001  udud      1.825                                  3.07
100/011/002  ududdudu  2.168                                  3.05
101/011/002  udduduud  2.192                                  3.07
100/020/001  uudddduu  2.208                                  3.05

The order that is called the lowest from here on, polymorph F2
uuuu in 100/010/001

Heisenberg fit, E = −Σ J s·s′ over pairs of unit spins within 7.18 Å, polymorph F2: 23 orders, rms energy 2.011 meV, rms miss of an order that is left out 0.046 meV
pair  distance (Å)  pairs a cell  J (meV)  error (meV)
V–V   4.49–4.49     1             0.475    0.007
V–V   5.21–5.21     1             0.018    0.006
V–V   5.39–5.39     2             0.251    0.003
V–V   5.54–5.54     2             0.041    0.003
V–V   5.61–5.61     2             0.244    0.003
V–V   6.07–6.07     1             0.081    0.007
V–V   6.53–6.54     2             0.112    0.004
V–V   6.99–6.99     1             0.019    0.007
V–V   7.03–7.03     1             0.002    0.006

Our DFT code, HSE06, polymorph F2, the lowest order, run in supercell 110/020/001
Crystal: 120 atoms, lattice volume = 1727.464 Å³
Magnetization: 8.0000 μB (492.0000 up, 484.0000 down)
Absolute magnetization: 10.0033 μB (∫|ρ↑−ρ↓|, with the PAW one-centre terms)
E sigma→0 (E₀):  -178132.965219 eV

Our DFT code, HSE06, polymorph F2, a rival (uuuudddd in 110/020/001), run in supercell 110/020/001
Crystal: 120 atoms, lattice volume = 1727.464 Å³
Magnetization: 0.0000 μB (488.0000 up, 488.0000 down)
Absolute magnetization: 9.9648 μB (∫|ρ↑−ρ↓|, with the PAW one-centre terms)
E sigma→0 (E₀):  -178132.964841 eV

That rival above the lowest order, polymorph F2. It is the closest among the orders that fit one supercell with the lowest, kept their moments before the hybrid and differ from it in the fitted pairs' alignments. The hybrid's difference is rounded to a hundredth of a meV
functional  meV a primitive cell
r²SCAN+U    0.205
HSE06       0.190

Classical Monte Carlo on the fitted couplings, without anisotropy, polymorph F2. The order parameter m is the root of the spins' share in their strongest wavevector, and the other columns are the largest cell's. χ is from the net moment's mean square with nothing subtracted, so in a cell with a net moment it grows with the cell
T (K)  m, 576 spins  m, 1536 spins  m, 4000 spins  C (k_B a spin)  χ (μB/T a spin)  net moment / saturation  wavevector
0.641  0.882         0.880          0.879          1.31            654              0.879                    0 0 0
0.851  0.839         0.837          0.835          0.92            445              0.835                    0 0 0
1.13   0.776         0.775          0.771          1.29            285              0.771                    0 0 0
1.5    0.673         0.674          0.665          1.22            160              0.665                    0 0 0
1.99   0.445         0.424          0.410          2.07            46               0.409                    0 0 0
2.46   0.247         0.165          0.115          0.85            1.22             0.070                    0.1 0.1 0
3.26   0.183         0.122          0.080          0.50            0.207            0.032                    0.1 0.1 0
4.33   0.168         0.108          0.071          0.28            0.0827           0.024                    0.1 0.1 0

Peaks in that Monte Carlo, polymorph F2
spins  peak of m's variance (K)  maximum of smoothed C (K)  its height (k_B a spin)
576    2.0                       1.99                       1.83
1536   2.04                      2                          1.86
4000   2.12                      2                          1.93
peak of m's variance for 8 sets of couplings drawn from the fit's errors, each cooled through half as many temperatures, 576 spins (K): 2.09, 2.08, 2.07, 2.09, 2.07, 2.05, 2.0, 2.09
their standard deviation (K): 0.03
m at the lowest temperature (0.0884 K), from the smallest cell to the largest: 0.985, 0.985, 0.985
the largest cell's strongest wavevector at the 46 temperatures below the peak: 0 0 0 at 46
its highest m there: 0.985

The lowest order after its own relaxation in r²SCAN+U+D4, polymorph F2
state         atoms  volume (Å³ an atom)  space group  E (eV)        gap (eV)  moments (μB)
lowest order  60     14.396               P-1          -89199.04411  2.954     O |m| 0.00 to 0.10 V |m| 0.00 to 0.78



Our DFT code, the lowest of the runs with spin–orbit coupling, polymorph F2. Fully relativistic potentials give this energy a zero of its own.
r²SCAN+U gives a shell that isn't half full too little orbital moment, in an f shell by several times, so its orbital and total moments here are unreliable
Magnetization: |M| = 3.9984 μB,  M = (+2.2275, -1.0594, +3.1470) μB
E sigma→0 (E₀):  -89141.198038 eV
--- Hubbard shell moments (per corrected site; Tr N in electrons; μ in μ_B) ---
  shell 0 (V): Tr N=3.0161  μ_S=(+0.6282, -0.2986, +0.8869)  μ_L=(-0.0090, +0.0060, -0.0130)  μ=(+0.6192, -0.2927, +0.8738)
  shell 1 (V): Tr N=3.0161  μ_S=(+0.6281, -0.2986, +0.8869)  μ_L=(-0.0090, +0.0060, -0.0130)  μ=(+0.6192, -0.2927, +0.8738)
  shell 2 (V): Tr N=3.1003  μ_S=(+0.0208, -0.0098, +0.0295)  μ_L=(-0.0003, +0.0002, -0.0003)  μ=(+0.0204, -0.0096, +0.0293)
  shell 3 (V): Tr N=3.1003  μ_S=(+0.0208, -0.0098, +0.0296)  μ_L=(-0.0003, +0.0002, -0.0003)  μ=(+0.0204, -0.0096, +0.0293)
  shell 4 (V): Tr N=3.0584  μ_S=(-0.0001, +0.0000, -0.0000)  μ_L=(-0.0000, +0.0000, -0.0000)  μ=(-0.0001, +0.0000, -0.0001)
  (the other shells' lines are left out)

Our DFT code, high-frequency dielectric tensor by linear response in HSE06, polymorph F2, and the hybrid's share of exact exchange
  3.769    0.178   -0.098
  0.178    4.520    0.088
 -0.098    0.088    3.851
3 / trace = 3 / 12.141 = 0.247

On the structure relaxed in r2SCAN+EpsX+D4, polymorph F2 (60 atoms, P-1, 14.008 Å³ an atom). The gaps are between the points of a coarse k-mesh, and so are upper limits
method and order              E (eV)        gap (eV)  net moment (μB)  moments (μB)
r2SCAN+EpsX+D4, lowest order  -89217.22581  4.047     4.0              V |m| 0.00 to 0.71
HSE06+D4, lowest order        -89075.58249  2.836     4.0              V |m| 0.00 to 0.68

The lowest order's own cell after that relaxation, and its moments over 0.3 μB, polymorph F2
a =   9.3681   0.0068   0.0013  (Å; length 9.368)
b =   3.4195   9.0973   0.0242  (Å; length 9.719)
c =   0.7311   3.1673   9.8731  (Å; length 10.394)
element  fractional position   moment (μB)
V        0.6529 0.2555 0.5577  +0.70
V        0.3475 0.7450 0.4420  +0.70
V        0.6901 0.0651 0.1182  +0.71
V        0.3103 0.9355 0.8815  +0.71

### Limits

An order is the lowest only among the collinear ones that were tried, and on the one state of the open shells that they started from. Any temperature is for classical spins with fitted couplings. For an open f shell that isn't half filled, those leave out the shell's large anisotropy, and the temperature is no prediction.

## Thermal expansion and heat capacity of polymorph F2

The phonons here are calculated in the learned interatomic potential that was used for the structure search.

A harmonic crystal doesn't expand. A real one does because its frequencies change with strain, so that straining it can lower the phonons' free energy at the cost of some elastic energy. Two routes are taken. The first expands to first order about the static structure, which gives every direction. The second finds the least of the free energy over several volumes, which also gives the bulk modulus against temperature, but it keeps the static shape of the cell at each volume. Neither includes the change of frequency that the phonons' own amplitudes bring.

Polymorph F2's values are those of ordering F2-1 (P-1, 60 atoms) alone. It stands for 100% of the weight at 300 K, which is its own and that of any other orderings that weren't calculated and are assigned to it. It is periodic, so disorder among the sites isn't included.

### Polymorph F2

The ordering (P-1, 60 atoms) was taken from DFT and relaxed again in the learned potential, since phonons need a structure at rest in the forces that are used. Its volume went from 14.220 to 14.298 Å³ per atom, a change of 0.5%, and the furthest that an atom moved within the cell was 0.107 Å. The conventional cell is then a = 9.430, b = 9.804 and c = 10.480 Å, with α = 71.5°, β = 86.4° and γ = 69.3°.

The force constants come from moving each of the 60 atoms of the primitive cell by ±0.02 Å along three axes, in a supercell of 2820 atoms whose shortest repeat is 36.5 Å. On a mesh of 6×6×6 wave vectors, which avoids Γ, the frequencies reach 31.65 THz and average 12.16 THz. The lowest is 0.33 THz, so none is imaginary.

The mesh's modes are spread as follows, per atom of the crystal. Each mode is divided among the elements by their shares of its kinetic energy.

| Frequency (THz) | All | O | V | Nb | Sn |
| --- | --- | --- | --- | --- | --- |
| 0.00 to 1.06 | 0.0083 | 0.0031 | 0.0026 | 0.0016 | 0.0011 |
| 1.06 to 2.11 | 0.0844 | 0.0372 | 0.0220 | 0.0155 | 0.0097 |
| 2.11 to 3.17 | 0.2045 | 0.1201 | 0.0484 | 0.0223 | 0.0137 |
| 3.17 to 4.22 | 0.2151 | 0.1297 | 0.0476 | 0.0224 | 0.0155 |
| 4.22 to 5.28 | 0.1880 | 0.1206 | 0.0381 | 0.0166 | 0.0127 |
| 5.28 to 6.33 | 0.1978 | 0.1388 | 0.0313 | 0.0197 | 0.0081 |
| 6.33 to 7.39 | 0.1722 | 0.1231 | 0.0209 | 0.0193 | 0.0090 |
| 7.39 to 8.44 | 0.1599 | 0.1188 | 0.0212 | 0.0134 | 0.0065 |
| 8.44 to 9.50 | 0.2063 | 0.1540 | 0.0337 | 0.0130 | 0.0057 |
| 9.50 to 10.55 | 0.2295 | 0.1717 | 0.0439 | 0.0102 | 0.0037 |
| 10.55 to 11.61 | 0.1991 | 0.1412 | 0.0446 | 0.0095 | 0.0037 |
| 11.61 to 12.66 | 0.0682 | 0.0369 | 0.0217 | 0.0087 | 0.0009 |
| 12.66 to 13.72 | 0.1235 | 0.0787 | 0.0349 | 0.0049 | 0.0049 |
| 13.72 to 14.77 | 0.1080 | 0.0667 | 0.0342 | 0.0051 | 0.0021 |
| 14.77 to 15.83 | 0.0938 | 0.0691 | 0.0172 | 0.0061 | 0.0015 |
| 15.83 to 16.88 | 0.0406 | 0.0192 | 0.0198 | 0.0012 | 0.0003 |
| 16.88 to 17.94 | 0.0273 | 0.0221 | 0.0049 | 0.0003 | 0.0001 |
| 17.94 to 18.99 | 0.0272 | 0.0212 | 0.0055 | 0.0004 | 0.0001 |
| 18.99 to 20.05 | 0.0409 | 0.0314 | 0.0091 | 0.0003 | 0.0001 |
| 20.05 to 21.10 | 0.0336 | 0.0268 | 0.0063 | 0.0005 | 0.0001 |
| 21.10 to 22.16 | 0.0336 | 0.0267 | 0.0062 | 0.0007 | 0.0000 |
| 22.16 to 23.21 | 0.0599 | 0.0476 | 0.0106 | 0.0016 | 0.0001 |
| 23.21 to 24.27 | 0.0309 | 0.0245 | 0.0057 | 0.0006 | 0.0001 |
| 24.27 to 25.32 | 0.0205 | 0.0167 | 0.0034 | 0.0004 | 0.0000 |
| 25.32 to 26.38 | 0.0625 | 0.0506 | 0.0096 | 0.0022 | 0.0001 |
| 26.38 to 27.43 | 0.0588 | 0.0490 | 0.0087 | 0.0009 | 0.0001 |
| 27.43 to 28.49 | 0.0549 | 0.0487 | 0.0056 | 0.0005 | 0.0001 |
| 28.49 to 29.54 | 0.0715 | 0.0635 | 0.0070 | 0.0008 | 0.0001 |
| 29.54 to 30.60 | 0.0861 | 0.0699 | 0.0156 | 0.0006 | 0.0000 |
| 30.60 to 31.65 | 0.0931 | 0.0727 | 0.0197 | 0.0006 | 0.0001 |

#### Heat capacity and entropy

With x = hν/kT, a mode adds k·x²eˣ/(eˣ − 1)² to the heat capacity, k[x/(eˣ − 1) − ln(1 − e⁻ˣ)] to the entropy, and hν/2 + kT ln(1 − e⁻ˣ) to the free energy. These are averaged over the mesh, and given per atom. The mean square frequency is 221.05 THz², which corresponds to a Debye temperature of (h/k)·√(5⟨ν²⟩/3) = 921 K.

| T (K) | Free energy (meV) | Energy (meV) | Entropy (k) | Cv (k) | Cv (J/(g K)) |
| --- | --- | --- | --- | --- | --- |
| 0 | 75.45 | 75.45 | 0.0000 | 0.0000 | 0.0000 |
| 30 | 75.42 | 75.55 | 0.0519 | 0.1386 | 0.0365 |
| 40 | 75.35 | 75.72 | 0.1066 | 0.2493 | 0.0657 |
| 50 | 75.23 | 75.99 | 0.1749 | 0.3679 | 0.0970 |
| 75 | 74.64 | 77.10 | 0.3809 | 0.6672 | 0.1759 |
| 100 | 73.57 | 78.85 | 0.6119 | 0.9478 | 0.2499 |
| 125 | 72.00 | 81.16 | 0.8507 | 1.1950 | 0.3150 |
| 150 | 69.91 | 83.97 | 1.0877 | 1.4061 | 0.3707 |
| 200 | 64.24 | 90.78 | 1.5403 | 1.7389 | 0.4584 |
| 250 | 56.69 | 98.83 | 1.9562 | 1.9864 | 0.5237 |
| 300 | 47.43 | 107.82 | 2.3358 | 2.1752 | 0.5735 |
| 350 | 36.61 | 117.52 | 2.6826 | 2.3215 | 0.6120 |
| 400 | 24.36 | 127.78 | 3.0004 | 2.4357 | 0.6421 |
| 450 | 10.79 | 138.47 | 3.2926 | 2.5257 | 0.6659 |
| 500 | −3.99 | 149.51 | 3.5626 | 2.5973 | 0.6847 |
| 600 | −36.82 | 172.38 | 4.0460 | 2.7015 | 0.7122 |
| 700 | −73.54 | 195.98 | 4.4680 | 2.7713 | 0.7306 |
| 800 | −113.68 | 220.08 | 4.8414 | 2.8199 | 0.7434 |
| 900 | −156.87 | 244.54 | 5.1757 | 2.8548 | 0.7526 |
| 1000 | −202.79 | 269.25 | 5.4779 | 2.8807 | 0.7594 |

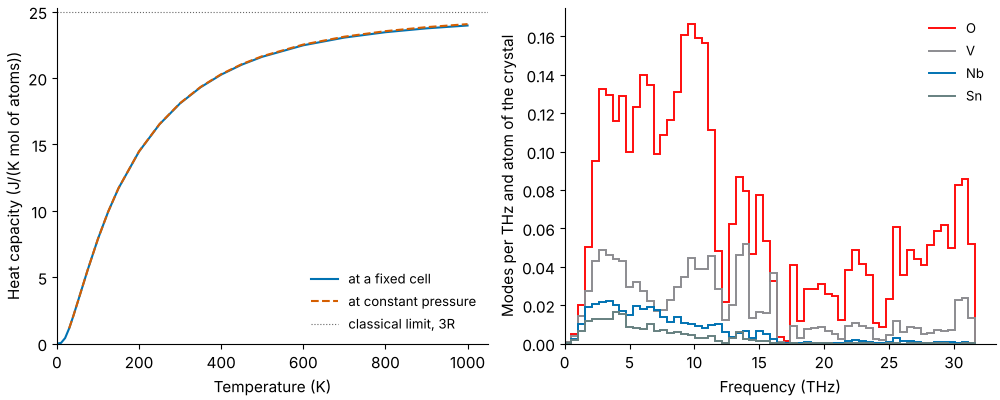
The lattice's heat capacity in F2 (left), and the density of the phonons from which it comes, divided among the elements by their shares of each mode's kinetic energy (right).

#### Stiffness

The cell was strained by ±0.6% in each of the six Voigt directions, with shears as engineering strains, and its atoms were relaxed each time. x, y and z are the Cartesian axes in which the conventional cell's unit vectors are a = (1.000, 0.002, −0.004), b = (0.352, 0.936, 0.005), c = (0.067, 0.309, 0.949). Stresses are in GPa, and positive in tension.

| Strain | xx | yy | zz | yz | xz | xy | Energy (meV/atom) | Largest shift (Å) |
| --- | --- | --- | --- | --- | --- | --- | --- | --- |
| +xx | 0.553 | 0.325 | 0.262 | −0.036 | 0.041 | −0.003 | 0.149 | 0.034 |
| −xx | −0.517 | −0.306 | −0.243 | 0.037 | −0.051 | 0.011 | 0.143 | 0.036 |
| +yy | 0.318 | 0.919 | 0.348 | 0.095 | −0.069 | 0.101 | 0.249 | 0.026 |
| −yy | −0.314 | −0.915 | −0.346 | −0.099 | 0.070 | −0.103 | 0.248 | 0.028 |
| +zz | 0.256 | 0.352 | 0.663 | −0.013 | 0.014 | −0.017 | 0.181 | 0.036 |
| −zz | −0.249 | −0.343 | −0.676 | 0.015 | −0.024 | 0.014 | 0.183 | 0.036 |
| +yz | −0.035 | 0.100 | −0.011 | 0.142 | −0.011 | 0.026 | 0.041 | 0.016 |
| −yz | 0.038 | −0.094 | 0.017 | −0.142 | 0.012 | −0.024 | 0.041 | 0.016 |
| +xz | 0.047 | −0.069 | 0.020 | −0.011 | 0.223 | −0.089 | 0.062 | 0.017 |
| −xz | −0.046 | 0.070 | −0.018 | 0.012 | −0.225 | 0.089 | 0.063 | 0.017 |
| +xy | −0.007 | 0.104 | −0.015 | 0.024 | −0.088 | 0.172 | 0.049 | 0.016 |
| −xy | 0.007 | −0.100 | 0.016 | −0.026 | 0.089 | −0.172 | 0.049 | 0.016 |

Each column of the stiffness is the difference between two such stresses over 0.012. So C₁₁ = (0.553 − (−0.517))/0.012 = 89.2 GPa. Making the matrix symmetric and giving it the relaxed structure's symmetry changes no entry by more than 0.1 GPa.

| C (GPa) | xx | yy | zz | yz | xz | xy |
| --- | --- | --- | --- | --- | --- | --- |
| xx | 89.2 | 52.6 | 42.1 | −6.1 | 7.7 | −1.1 |
| yy | 52.6 | 152.8 | 57.9 | 16.2 | −11.6 | 17.0 |
| zz | 42.1 | 57.9 | 111.6 | −2.3 | 3.1 | −2.6 |
| yz | −6.1 | 16.2 | −2.3 | 23.7 | −2.0 | 4.2 |
| xz | 7.7 | −11.6 | 3.1 | −2.0 | 37.3 | −14.8 |
| xy | −1.1 | 17.0 | −2.6 | 4.2 | −14.8 | 28.6 |

Its least eigenvalue is 16.2 GPa, so it resists every strain. Its inverse is the compliance S, and one over the sum of S's upper left nine entries is the static bulk modulus under even pressure, 67.3 GPa.

#### Grüneisen parameters

The force constants were calculated again in each of the twelve strained cells. A mode with eigenvector e and angular frequency ω then has γᵢ = −⟨e|∂D/∂εᵢ|e⟩/(2ω²) = −∂ln ω/∂εᵢ, where D is the dynamical matrix, and its volume parameter is the mean of γ along x, y and z. The optical modes at Γ are these. Modes within 0.005 THz share their mean. No separate long-range electric term is added to the phonons, so the splitting of longitudinal from transverse optical modes is missing at Γ and rough near it.

| Mode | THz | Mostly | γ xx | γ yy | γ zz | γ volume |
| --- | --- | --- | --- | --- | --- | --- |
| 4 | 1.60 | O 45% | −2.20 | −5.80 | −1.12 | −3.04 |
| 5 | 1.73 | O 50% | −2.30 | −5.12 | −3.43 | −3.62 |
| 6 | 1.84 | O 42% | −1.01 | −2.74 | −1.92 | −1.89 |
| 7 | 1.95 | O 53% | −1.42 | −4.83 | −2.12 | −2.79 |
| 8 | 2.09 | O 41% | −0.59 | −1.44 | −2.16 | −1.40 |
| 9 | 2.23 | O 47% | 0.40 | −2.33 | −1.52 | −1.15 |
| 10 | 2.44 | O 52% | −1.45 | 0.11 | −0.76 | −0.70 |
| 11 | 2.69 | O 72% | −0.18 | −1.59 | −1.40 | −1.06 |
| 12 | 2.70 | O 63% | −0.18 | −1.59 | −1.40 | −1.06 |
| 13 | 2.72 | O 56% | −0.40 | −1.32 | −1.44 | −1.05 |
| 14 | 2.75 | O 50% | −0.74 | 0.86 | 0.12 | 0.08 |
| 15 | 2.80 | O 79% | 0.45 | −0.19 | −1.55 | −0.43 |
| 16 | 2.85 | O 61% | 0.28 | −2.35 | −0.54 | −0.87 |
| 17 | 2.99 | O 63% | −0.62 | −1.74 | −1.26 | −1.21 |
| 18 | 3.05 | O 66% | 0.69 | −1.79 | 0.29 | −0.27 |
| 19 | 3.18 | O 77% | 0.18 | −2.84 | −1.57 | −1.41 |
| 20 | 3.21 | O 66% | 0.30 | −0.66 | −0.09 | −0.15 |
| 21 | 3.35 | O 77% | 0.55 | −0.58 | −0.19 | −0.07 |
| 22 | 3.37 | O 62% | −1.00 | −0.75 | −1.39 | −1.05 |
| 23 | 3.43 | O 70% | 0.07 | −1.16 | −1.18 | −0.76 |
| 24 | 3.62 | O 50% | −0.36 | −0.20 | 0.13 | −0.14 |
| 25 | 3.66 | O 41% | 0.34 | −0.12 | 0.96 | 0.39 |
| 26 | 3.67 | O 53% | 0.29 | −0.50 | −0.27 | −0.16 |
| 27 | 3.69 | O 55% | −0.34 | −1.10 | −0.31 | −0.58 |
| 28 | 3.90 | O 62% | −0.72 | −1.76 | −0.88 | −1.12 |
| 29 | 3.99 | O 71% | 0.35 | −1.59 | −0.34 | −0.52 |
| 30 | 4.11 | O 72% | −0.28 | −1.26 | −0.49 | −0.68 |
| 31 | 4.14 | O 72% | −0.03 | −1.62 | −0.40 | −0.68 |
| 32 | 4.33 | O 44% | 0.64 | −0.24 | 0.18 | 0.19 |
| 33 | 4.37 | O 46% | −0.31 | −0.63 | 0.01 | −0.31 |
| 34 | 4.53 | O 63% | 0.29 | −0.64 | 0.18 | −0.06 |
| 35 | 4.56 | O 66% | 0.33 | −0.39 | 0.79 | 0.24 |
| 36 | 4.64 | O 71% | −0.17 | −0.90 | −0.01 | −0.36 |
| 37 | 4.64 | O 69% | −0.17 | −0.90 | −0.01 | −0.36 |
| 38 | 4.69 | O 63% | −0.38 | −1.17 | −0.14 | −0.56 |
| 39 | 4.77 | O 68% | 0.07 | −1.00 | 0.32 | −0.20 |
| 40 | 5.13 | O 72% | 0.53 | −0.69 | 0.46 | 0.10 |
| 41 | 5.20 | O 72% | −0.27 | −1.29 | 0.10 | −0.49 |
| 42 | 5.23 | O 68% | 0.02 | −0.18 | 0.47 | 0.10 |
| 43 | 5.28 | O 56% | 0.67 | −0.27 | 0.39 | 0.26 |
| 44 | 5.39 | O 62% | 0.41 | −0.12 | 0.01 | 0.10 |
| 45 | 5.49 | O 70% | 0.41 | −0.01 | −0.02 | 0.12 |
| 46 | 5.56 | O 85% | −0.21 | −0.97 | 0.47 | −0.24 |
| 47 | 5.63 | O 68% | −0.13 | −0.07 | −0.17 | −0.12 |
| 48 | 5.90 | O 68% | 0.77 | 0.04 | 0.58 | 0.47 |
| 49 | 5.91 | O 75% | 1.09 | −0.15 | 1.01 | 0.65 |
| 50 | 6.11 | O 57% | 0.14 | −0.04 | 0.02 | 0.04 |
| 51 | 6.11 | O 70% | 0.14 | −0.04 | 0.02 | 0.04 |
| 52 | 6.22 | O 66% | 0.51 | 0.25 | 0.06 | 0.27 |
| 53 | 6.26 | O 78% | −0.01 | −0.23 | −0.11 | −0.12 |
| 54 | 6.44 | O 79% | 0.26 | −0.53 | 0.12 | −0.05 |
| 55 | 6.44 | O 82% | −0.12 | −0.64 | −0.14 | −0.30 |
| 56 | 6.63 | O 73% | 0.46 | 0.46 | 0.20 | 0.37 |
| 57 | 6.69 | O 59% | 0.04 | 0.60 | 0.32 | 0.32 |
| 58 | 6.74 | O 73% | 0.46 | −0.07 | 0.11 | 0.17 |
| 59 | 6.75 | O 71% | 0.46 | −0.07 | 0.11 | 0.17 |
| 60 | 6.78 | O 72% | −0.01 | −0.14 | −0.06 | −0.07 |
| 61 | 7.02 | O 68% | 0.73 | 0.27 | 0.67 | 0.56 |
| 62 | 7.09 | O 60% | −0.17 | −0.02 | −0.29 | −0.16 |
| 63 | 7.15 | O 80% | 0.09 | −0.01 | 0.06 | 0.05 |
| 64 | 7.26 | O 69% | 0.58 | −0.04 | 0.28 | 0.27 |
| 65 | 7.38 | O 70% | −0.12 | −0.16 | 0.12 | −0.05 |
| 66 | 7.48 | O 71% | 0.42 | 0.60 | 0.01 | 0.34 |
| 67 | 7.57 | O 80% | −0.01 | −0.04 | 0.14 | 0.03 |
| 68 | 7.72 | O 72% | 1.08 | 1.07 | 0.74 | 0.96 |
| 69 | 7.79 | O 78% | 0.00 | 0.04 | −0.14 | −0.03 |
| 70 | 7.98 | O 81% | 0.22 | −0.07 | 0.09 | 0.08 |
| 71 | 8.04 | O 69% | −0.21 | −0.18 | −0.09 | −0.16 |
| 72 | 8.12 | O 74% | 1.13 | 0.49 | 1.09 | 0.91 |
| 73 | 8.33 | O 77% | 0.17 | 0.05 | 0.53 | 0.25 |
| 74 | 8.39 | O 75% | 0.80 | 0.28 | 0.71 | 0.59 |
| 75 | 8.50 | O 68% | −0.53 | 0.06 | −0.07 | −0.18 |
| 76 | 8.57 | O 76% | −0.14 | −0.16 | 0.34 | 0.01 |
| 77 | 8.74 | O 74% | −0.19 | −0.05 | −0.29 | −0.17 |
| 78 | 8.78 | O 72% | 0.27 | 0.54 | 0.46 | 0.42 |
| 79 | 8.81 | O 63% | 0.42 | 0.62 | 0.44 | 0.49 |
| 80 | 8.83 | O 86% | 0.04 | 0.16 | 0.20 | 0.13 |
| 81 | 9.04 | O 76% | −0.26 | −0.36 | −0.12 | −0.25 |
| 82 | 9.11 | O 81% | 0.04 | 0.18 | 0.41 | 0.21 |
| 83 | 9.34 | O 74% | −0.15 | −0.22 | 0.12 | −0.08 |
| 84 | 9.34 | O 81% | −0.15 | −0.22 | 0.12 | −0.08 |
| 85 | 9.39 | O 74% | 0.34 | 0.12 | 0.47 | 0.31 |
| 86 | 9.50 | O 78% | 0.10 | −0.08 | 0.20 | 0.07 |
| 87 | 9.53 | O 62% | 0.43 | 0.12 | 0.07 | 0.20 |
| 88 | 9.56 | O 65% | 0.49 | 0.26 | 0.20 | 0.32 |
| 89 | 9.65 | O 71% | 0.41 | −0.26 | 0.38 | 0.18 |
| 90 | 9.73 | O 70% | 0.05 | −0.16 | 0.20 | 0.03 |
| 91 | 9.76 | O 81% | 0.08 | 0.25 | 0.36 | 0.23 |
| 92 | 9.83 | O 68% | 0.50 | 0.68 | 0.51 | 0.56 |
| 93 | 9.99 | O 74% | 0.18 | −0.13 | 0.26 | 0.10 |
| 94 | 10.12 | O 85% | 0.31 | −0.28 | −0.09 | −0.02 |
| 95 | 10.13 | O 74% | 0.43 | 0.03 | 0.57 | 0.34 |
| 96 | 10.14 | O 69% | 0.43 | 0.03 | 0.57 | 0.34 |
| 97 | 10.22 | O 85% | 0.40 | −0.14 | 0.09 | 0.12 |
| 98 | 10.28 | O 72% | 0.26 | 0.51 | 0.33 | 0.36 |
| 99 | 10.37 | O 75% | 0.36 | 0.41 | 0.19 | 0.32 |
| 100 | 10.42 | O 81% | 0.17 | −0.14 | 0.14 | 0.06 |
| 101 | 10.50 | O 82% | 0.50 | 0.02 | 0.28 | 0.27 |
| 102 | 10.61 | O 77% | 0.18 | 0.10 | 0.35 | 0.21 |
| 103 | 10.66 | O 85% | 0.33 | −0.04 | 0.18 | 0.16 |
| 104 | 10.74 | O 67% | 0.76 | 0.11 | 0.48 | 0.45 |
| 105 | 10.83 | O 75% | 0.65 | 0.31 | 0.61 | 0.52 |
| 106 | 10.99 | O 67% | 0.54 | 0.74 | 0.49 | 0.59 |
| 107 | 11.13 | O 62% | 0.79 | 0.53 | 0.54 | 0.62 |
| 108 | 11.18 | O 79% | 0.14 | 0.12 | 0.13 | 0.13 |
| 109 | 11.27 | O 72% | 0.47 | 1.12 | 0.51 | 0.70 |
| 110 | 11.41 | O 66% | 0.75 | 0.55 | 0.66 | 0.65 |
| 111 | 11.47 | O 67% | 0.79 | 0.40 | 0.33 | 0.51 |
| 112 | 11.50 | O 56% | 1.39 | 1.35 | 1.14 | 1.30 |
| 113 | 11.59 | O 57% | 0.80 | 0.99 | 0.83 | 0.88 |
| 114 | 11.84 | O 47% | 0.62 | 0.63 | 0.42 | 0.56 |
| 115 | 11.96 | O 52% | 0.92 | 0.78 | 0.37 | 0.69 |
| 116 | 12.46 | O 58% | 0.91 | 0.72 | 0.72 | 0.78 |
| 117 | 12.68 | O 74% | 1.45 | 1.00 | 1.42 | 1.29 |
| 118 | 13.05 | O 71% | 1.15 | 1.14 | 1.27 | 1.19 |
| 119 | 13.13 | O 62% | 1.48 | 2.99 | 1.17 | 1.88 |
| 120 | 13.34 | V 55% | 1.13 | 2.25 | 1.06 | 1.48 |
| 121 | 13.34 | O 58% | 1.13 | 2.25 | 1.06 | 1.48 |
| 122 | 13.48 | O 56% | 0.82 | 1.58 | 0.98 | 1.13 |
| 123 | 13.57 | O 65% | 0.82 | 1.24 | 0.90 | 0.99 |
| 124 | 13.66 | O 82% | 1.30 | 0.87 | 1.11 | 1.09 |
| 125 | 13.82 | O 49% | 0.80 | 1.26 | 0.94 | 1.00 |
| 126 | 13.86 | O 58% | 0.84 | 0.91 | 0.94 | 0.90 |
| 127 | 13.99 | O 58% | 0.80 | 1.04 | 0.88 | 0.90 |
| 128 | 14.04 | O 61% | 0.67 | 1.10 | 0.73 | 0.83 |
| 129 | 14.58 | O 66% | 0.88 | 1.17 | 0.77 | 0.94 |
| 130 | 14.71 | O 83% | 0.87 | 1.15 | 0.39 | 0.80 |
| 131 | 14.88 | O 76% | 1.07 | 1.33 | 0.71 | 1.04 |
| 132 | 14.91 | O 65% | 1.32 | 1.81 | 1.01 | 1.38 |
| 133 | 15.20 | O 84% | 0.85 | 0.63 | 0.44 | 0.64 |
| 134 | 15.33 | O 76% | 0.83 | 0.67 | 0.47 | 0.66 |
| 135 | 15.46 | O 72% | 0.86 | 0.77 | 0.75 | 0.79 |
| 136 | 15.50 | O 74% | 1.00 | 0.92 | 0.87 | 0.93 |
| 137 | 16.08 | V 56% | 0.77 | 1.51 | 1.00 | 1.09 |
| 138 | 16.18 | V 55% | 0.75 | 1.25 | 0.73 | 0.91 |
| 139 | 17.59 | O 82% | 0.92 | 1.25 | 1.53 | 1.23 |
| 140 | 17.63 | O 79% | 1.04 | 1.32 | 1.46 | 1.27 |
| 141 | 18.38 | O 78% | 0.84 | 1.20 | 1.27 | 1.10 |
| 142 | 18.89 | O 75% | 0.96 | 1.45 | 1.11 | 1.17 |
| 143 | 19.24 | O 76% | 0.95 | 1.78 | 0.92 | 1.22 |
| 144 | 20.06 | O 78% | 0.78 | 1.46 | 1.22 | 1.15 |
| 145 | 20.33 | O 80% | 0.69 | 1.26 | 0.96 | 0.97 |
| 146 | 20.62 | O 82% | 0.89 | 1.36 | 0.94 | 1.07 |
| 147 | 21.92 | O 80% | 0.46 | 0.68 | 0.77 | 0.63 |
| 148 | 21.93 | O 83% | 0.46 | 0.68 | 0.77 | 0.63 |
| 149 | 22.38 | O 79% | 0.62 | 0.82 | 0.82 | 0.75 |
| 150 | 22.43 | O 79% | 0.53 | 0.68 | 0.77 | 0.66 |
| 151 | 22.84 | O 78% | 0.66 | 0.87 | 0.70 | 0.75 |
| 152 | 23.30 | O 76% | 0.45 | 0.80 | 0.58 | 0.61 |
| 153 | 24.00 | O 75% | 0.46 | 1.36 | 0.62 | 0.81 |
| 154 | 24.17 | O 81% | 0.56 | 0.94 | 0.80 | 0.77 |
| 155 | 24.61 | O 80% | 0.53 | 1.00 | 0.67 | 0.74 |
| 156 | 25.17 | O 87% | 0.33 | 0.69 | 0.84 | 0.62 |
| 157 | 25.77 | O 78% | 0.32 | 0.33 | 0.67 | 0.44 |
| 158 | 25.80 | O 76% | 0.28 | 0.41 | 0.64 | 0.45 |
| 159 | 26.11 | O 83% | 0.35 | 0.74 | 0.46 | 0.51 |
| 160 | 26.34 | O 82% | 0.30 | 0.35 | 0.48 | 0.37 |
| 161 | 27.05 | O 83% | 0.24 | 0.61 | 0.26 | 0.37 |
| 162 | 27.06 | O 85% | 0.25 | 0.76 | 0.31 | 0.44 |
| 163 | 27.84 | O 90% | 0.21 | 0.82 | 0.34 | 0.46 |
| 164 | 27.91 | O 88% | 0.23 | 0.72 | 0.34 | 0.43 |
| 165 | 28.26 | O 92% | 0.16 | 0.72 | 0.38 | 0.42 |
| 166 | 28.54 | O 85% | 0.27 | 0.53 | 0.44 | 0.41 |
| 167 | 29.01 | O 91% | 0.29 | 0.82 | 0.47 | 0.53 |
| 168 | 29.06 | O 93% | 0.29 | 0.54 | 0.46 | 0.43 |
| 169 | 29.12 | O 92% | 0.26 | 0.65 | 0.47 | 0.46 |
| 170 | 29.55 | O 86% | 0.27 | 0.46 | 0.40 | 0.38 |
| 171 | 29.72 | O 86% | 0.37 | 0.69 | 0.46 | 0.51 |
| 172 | 30.04 | O 84% | 0.23 | 0.71 | 0.34 | 0.43 |
| 173 | 30.46 | O 76% | 0.01 | −0.02 | −0.04 | −0.02 |
| 174 | 30.46 | O 75% | 0.01 | −0.02 | −0.04 | −0.02 |
| 175 | 30.61 | O 74% | 0.02 | 0.00 | −0.01 | 0.00 |
| 176 | 30.78 | O 76% | 0.06 | 0.07 | 0.05 | 0.06 |
| 177 | 30.96 | O 84% | 0.23 | 0.53 | 0.37 | 0.38 |
| 178 | 30.97 | O 76% | 0.04 | 0.03 | 0.06 | 0.04 |
| 179 | 31.19 | O 76% | 0.07 | 0.06 | 0.10 | 0.07 |
| 180 | 31.33 | O 83% | 0.20 | 0.56 | 0.33 | 0.36 |

Over the whole mesh, with the branches numbered by frequency at each wave vector:

| Branch | Range (THz) | Mean γ | Its standard deviation | Heat capacity at 300 K (k) | Mostly |
| --- | --- | --- | --- | --- | --- |
| 1 | 0.33 to 1.83 | −1.65 | 1.27 | 0.997 | O 38% |
| 2 | 0.46 to 2.03 | −1.26 | 1.21 | 0.996 | O 40% |
| 3 | 0.60 to 2.08 | −1.79 | 1.04 | 0.994 | O 44% |
| 4 | 1.42 to 2.20 | −1.83 | 0.83 | 0.993 | O 47% |
| 5 | 1.61 to 2.27 | −1.74 | 0.84 | 0.992 | O 48% |
| 6 | 1.82 to 2.39 | −1.33 | 0.81 | 0.991 | O 49% |
| 7 | 1.92 to 2.54 | −1.31 | 0.60 | 0.989 | O 53% |
| 8 | 2.02 to 2.60 | −1.12 | 0.48 | 0.989 | O 54% |
| 9 | 2.14 to 2.66 | −0.94 | 0.51 | 0.988 | O 56% |
| 10 | 2.22 to 2.72 | −0.85 | 0.45 | 0.987 | O 58% |
| 11 | 2.31 to 2.79 | −0.81 | 0.44 | 0.986 | O 58% |
| 12 | 2.44 to 2.89 | −0.63 | 0.49 | 0.985 | O 59% |
| 13 | 2.54 to 2.95 | −0.70 | 0.39 | 0.984 | O 58% |
| 14 | 2.62 to 3.04 | −0.74 | 0.36 | 0.983 | O 58% |
| 15 | 2.74 to 3.11 | −0.63 | 0.36 | 0.982 | O 62% |
| 16 | 2.85 to 3.15 | −0.55 | 0.39 | 0.981 | O 62% |
| 17 | 2.93 to 3.26 | −0.58 | 0.45 | 0.980 | O 61% |
| 18 | 2.98 to 3.30 | −0.50 | 0.37 | 0.979 | O 63% |
| 19 | 3.04 to 3.38 | −0.53 | 0.37 | 0.978 | O 64% |
| 20 | 3.12 to 3.46 | −0.48 | 0.36 | 0.977 | O 63% |
| 21 | 3.22 to 3.54 | −0.51 | 0.40 | 0.976 | O 63% |
| 22 | 3.32 to 3.64 | −0.61 | 0.39 | 0.975 | O 62% |
| 23 | 3.38 to 3.68 | −0.62 | 0.35 | 0.974 | O 63% |
| 24 | 3.49 to 3.73 | −0.49 | 0.37 | 0.973 | O 60% |
| 25 | 3.59 to 3.82 | −0.51 | 0.31 | 0.971 | O 59% |
| 26 | 3.63 to 3.89 | −0.50 | 0.31 | 0.970 | O 59% |
| 27 | 3.75 to 4.03 | −0.51 | 0.30 | 0.969 | O 58% |
| 28 | 3.83 to 4.08 | −0.55 | 0.34 | 0.967 | O 58% |
| 29 | 3.93 to 4.12 | −0.47 | 0.30 | 0.966 | O 60% |
| 30 | 3.99 to 4.24 | −0.33 | 0.32 | 0.964 | O 60% |
| 31 | 4.09 to 4.34 | −0.25 | 0.37 | 0.963 | O 60% |
| 32 | 4.14 to 4.36 | −0.24 | 0.34 | 0.962 | O 60% |
| 33 | 4.27 to 4.46 | −0.29 | 0.37 | 0.961 | O 61% |
| 34 | 4.33 to 4.54 | −0.24 | 0.27 | 0.959 | O 62% |
| 35 | 4.38 to 4.60 | −0.16 | 0.23 | 0.958 | O 65% |
| 36 | 4.49 to 4.69 | −0.13 | 0.29 | 0.956 | O 67% |
| 37 | 4.58 to 4.76 | 0.03 | 0.33 | 0.955 | O 65% |
| 38 | 4.65 to 4.93 | 0.02 | 0.30 | 0.952 | O 68% |
| 39 | 4.77 to 5.04 | 0.02 | 0.28 | 0.950 | O 66% |
| 40 | 4.93 to 5.13 | −0.02 | 0.27 | 0.948 | O 64% |
| 41 | 4.99 to 5.23 | 0.11 | 0.25 | 0.946 | O 65% |
| 42 | 5.12 to 5.36 | 0.04 | 0.21 | 0.944 | O 64% |
| 43 | 5.21 to 5.42 | 0.06 | 0.21 | 0.942 | O 63% |
| 44 | 5.27 to 5.53 | 0.08 | 0.24 | 0.940 | O 65% |
| 45 | 5.35 to 5.63 | 0.04 | 0.22 | 0.938 | O 69% |
| 46 | 5.50 to 5.72 | 0.13 | 0.25 | 0.936 | O 69% |
| 47 | 5.59 to 5.80 | 0.16 | 0.26 | 0.934 | O 68% |
| 48 | 5.67 to 5.87 | 0.17 | 0.22 | 0.932 | O 70% |
| 49 | 5.77 to 5.97 | 0.15 | 0.26 | 0.930 | O 72% |
| 50 | 5.83 to 6.11 | 0.10 | 0.19 | 0.927 | O 72% |
| 51 | 5.92 to 6.22 | 0.09 | 0.19 | 0.925 | O 74% |
| 52 | 5.94 to 6.32 | 0.05 | 0.18 | 0.923 | O 73% |
| 53 | 6.03 to 6.37 | 0.05 | 0.22 | 0.921 | O 73% |
| 54 | 6.12 to 6.46 | 0.06 | 0.18 | 0.919 | O 73% |
| 55 | 6.20 to 6.55 | 0.00 | 0.17 | 0.917 | O 73% |
| 56 | 6.26 to 6.62 | 0.03 | 0.22 | 0.915 | O 72% |
| 57 | 6.37 to 6.68 | 0.06 | 0.20 | 0.914 | O 74% |
| 58 | 6.48 to 6.77 | 0.02 | 0.19 | 0.912 | O 72% |
| 59 | 6.58 to 6.84 | 0.04 | 0.18 | 0.909 | O 69% |
| 60 | 6.72 to 6.94 | 0.02 | 0.15 | 0.906 | O 72% |
| 61 | 6.75 to 7.10 | 0.11 | 0.19 | 0.903 | O 71% |
| 62 | 6.80 to 7.15 | 0.10 | 0.20 | 0.901 | O 70% |
| 63 | 6.92 to 7.29 | 0.24 | 0.18 | 0.898 | O 70% |
| 64 | 7.12 to 7.39 | 0.29 | 0.17 | 0.894 | O 71% |
| 65 | 7.30 to 7.53 | 0.27 | 0.20 | 0.891 | O 71% |
| 66 | 7.43 to 7.64 | 0.18 | 0.24 | 0.887 | O 73% |
| 67 | 7.54 to 7.74 | 0.08 | 0.25 | 0.884 | O 74% |
| 68 | 7.63 to 7.85 | 0.11 | 0.28 | 0.881 | O 76% |
| 69 | 7.77 to 8.07 | 0.16 | 0.28 | 0.878 | O 76% |
| 70 | 7.86 to 8.15 | 0.18 | 0.23 | 0.875 | O 76% |
| 71 | 7.99 to 8.20 | 0.25 | 0.28 | 0.871 | O 76% |
| 72 | 8.06 to 8.35 | 0.22 | 0.25 | 0.868 | O 75% |
| 73 | 8.18 to 8.44 | 0.35 | 0.23 | 0.864 | O 73% |
| 74 | 8.29 to 8.52 | 0.30 | 0.29 | 0.862 | O 74% |
| 75 | 8.41 to 8.62 | 0.30 | 0.24 | 0.859 | O 73% |
| 76 | 8.50 to 8.71 | 0.27 | 0.20 | 0.856 | O 73% |
| 77 | 8.62 to 8.78 | 0.21 | 0.21 | 0.853 | O 72% |
| 78 | 8.69 to 8.89 | 0.30 | 0.20 | 0.851 | O 73% |
| 79 | 8.75 to 8.97 | 0.17 | 0.20 | 0.848 | O 73% |
| 80 | 8.84 to 9.05 | 0.21 | 0.19 | 0.845 | O 73% |
| 81 | 8.98 to 9.14 | 0.12 | 0.18 | 0.842 | O 75% |
| 82 | 9.08 to 9.23 | 0.10 | 0.15 | 0.839 | O 77% |
| 83 | 9.13 to 9.33 | 0.08 | 0.16 | 0.837 | O 77% |
| 84 | 9.21 to 9.40 | 0.06 | 0.16 | 0.834 | O 77% |
| 85 | 9.26 to 9.47 | 0.11 | 0.17 | 0.832 | O 76% |
| 86 | 9.37 to 9.55 | 0.09 | 0.13 | 0.830 | O 76% |
| 87 | 9.41 to 9.66 | 0.12 | 0.17 | 0.827 | O 75% |
| 88 | 9.50 to 9.71 | 0.12 | 0.16 | 0.825 | O 74% |
| 89 | 9.57 to 9.77 | 0.13 | 0.21 | 0.822 | O 72% |
| 90 | 9.67 to 9.84 | 0.09 | 0.16 | 0.820 | O 75% |
| 91 | 9.73 to 9.89 | 0.09 | 0.16 | 0.818 | O 73% |
| 92 | 9.79 to 9.95 | 0.11 | 0.18 | 0.816 | O 74% |
| 93 | 9.86 to 10.05 | 0.09 | 0.18 | 0.813 | O 74% |
| 94 | 9.94 to 10.13 | 0.14 | 0.14 | 0.810 | O 74% |
| 95 | 10.05 to 10.22 | 0.15 | 0.14 | 0.807 | O 75% |
| 96 | 10.10 to 10.30 | 0.16 | 0.14 | 0.805 | O 76% |
| 97 | 10.16 to 10.38 | 0.20 | 0.15 | 0.802 | O 75% |
| 98 | 10.26 to 10.48 | 0.22 | 0.18 | 0.799 | O 76% |
| 99 | 10.29 to 10.54 | 0.30 | 0.18 | 0.797 | O 76% |
| 100 | 10.43 to 10.64 | 0.25 | 0.15 | 0.794 | O 76% |
| 101 | 10.46 to 10.70 | 0.28 | 0.15 | 0.792 | O 76% |
| 102 | 10.56 to 10.82 | 0.31 | 0.15 | 0.789 | O 77% |
| 103 | 10.64 to 10.84 | 0.29 | 0.15 | 0.786 | O 77% |
| 104 | 10.72 to 10.91 | 0.35 | 0.16 | 0.784 | O 77% |
| 105 | 10.77 to 10.98 | 0.41 | 0.16 | 0.781 | O 75% |
| 106 | 10.88 to 11.08 | 0.47 | 0.19 | 0.778 | O 74% |
| 107 | 11.00 to 11.16 | 0.46 | 0.20 | 0.775 | O 73% |
| 108 | 11.07 to 11.23 | 0.50 | 0.13 | 0.772 | O 70% |
| 109 | 11.13 to 11.32 | 0.62 | 0.15 | 0.770 | O 68% |
| 110 | 11.26 to 11.41 | 0.77 | 0.17 | 0.766 | O 65% |
| 111 | 11.34 to 11.55 | 0.90 | 0.18 | 0.762 | O 60% |
| 112 | 11.41 to 11.66 | 0.91 | 0.19 | 0.758 | O 58% |
| 113 | 11.59 to 11.84 | 0.79 | 0.17 | 0.752 | O 57% |
| 114 | 11.68 to 12.06 | 0.76 | 0.18 | 0.746 | O 53% |
| 115 | 11.91 to 12.33 | 0.86 | 0.11 | 0.739 | O 52% |
| 116 | 12.15 to 12.58 | 0.73 | 0.10 | 0.730 | O 54% |
| 117 | 12.68 to 12.92 | 1.20 | 0.08 | 0.714 | O 72% |
| 118 | 12.87 to 13.08 | 1.32 | 0.11 | 0.707 | O 76% |
| 119 | 13.02 to 13.23 | 1.60 | 0.17 | 0.701 | O 61% |
| 120 | 13.20 to 13.32 | 1.54 | 0.16 | 0.696 | O 54% |
| 121 | 13.25 to 13.42 | 1.33 | 0.13 | 0.693 | O 54% |
| 122 | 13.36 to 13.50 | 1.23 | 0.08 | 0.690 | O 50% |
| 123 | 13.59 to 13.71 | 1.08 | 0.07 | 0.682 | O 75% |
| 124 | 13.65 to 13.79 | 0.99 | 0.06 | 0.679 | O 69% |
| 125 | 13.75 to 13.97 | 0.94 | 0.10 | 0.675 | O 54% |
| 126 | 13.85 to 14.08 | 0.91 | 0.13 | 0.671 | O 56% |
| 127 | 13.91 to 14.19 | 0.98 | 0.14 | 0.667 | O 57% |
| 128 | 14.05 to 14.33 | 0.88 | 0.08 | 0.662 | O 54% |
| 129 | 14.58 to 14.74 | 0.96 | 0.07 | 0.645 | O 67% |
| 130 | 14.72 to 14.82 | 0.79 | 0.05 | 0.641 | O 82% |
| 131 | 14.81 to 14.89 | 0.91 | 0.07 | 0.638 | O 78% |
| 132 | 14.91 to 15.07 | 1.19 | 0.09 | 0.633 | O 71% |
| 133 | 15.16 to 15.34 | 0.77 | 0.10 | 0.623 | O 78% |
| 134 | 15.20 to 15.52 | 0.86 | 0.13 | 0.619 | O 69% |
| 135 | 15.46 to 15.67 | 0.90 | 0.09 | 0.612 | O 72% |
| 136 | 15.51 to 16.09 | 0.90 | 0.08 | 0.601 | O 64% |
| 137 | 16.07 to 16.16 | 1.02 | 0.05 | 0.591 | V 56% |
| 138 | 16.13 to 17.22 | 0.96 | 0.06 | 0.585 | O 51% |
| 139 | 17.53 to 17.69 | 1.26 | 0.01 | 0.537 | O 81% |
| 140 | 17.64 to 18.47 | 1.20 | 0.06 | 0.525 | O 81% |
| 141 | 18.39 to 19.14 | 1.11 | 0.07 | 0.500 | O 77% |
| 142 | 18.74 to 19.47 | 1.18 | 0.05 | 0.484 | O 76% |
| 143 | 19.31 to 19.88 | 1.13 | 0.06 | 0.468 | O 77% |
| 144 | 19.71 to 20.30 | 1.10 | 0.08 | 0.455 | O 77% |
| 145 | 20.11 to 20.88 | 0.99 | 0.10 | 0.439 | O 78% |
| 146 | 20.67 to 21.38 | 0.96 | 0.07 | 0.421 | O 84% |
| 147 | 21.45 to 22.11 | 0.78 | 0.07 | 0.396 | O 78% |
| 148 | 21.76 to 22.39 | 0.72 | 0.05 | 0.387 | O 79% |
| 149 | 22.13 to 22.59 | 0.70 | 0.06 | 0.378 | O 80% |
| 150 | 22.42 to 22.95 | 0.67 | 0.05 | 0.369 | O 80% |
| 151 | 22.69 to 23.31 | 0.72 | 0.06 | 0.361 | O 79% |
| 152 | 22.92 to 23.63 | 0.68 | 0.07 | 0.352 | O 79% |
| 153 | 23.30 to 23.99 | 0.79 | 0.04 | 0.343 | O 80% |
| 154 | 23.98 to 25.53 | 0.66 | 0.09 | 0.307 | O 79% |
| 155 | 24.64 to 25.69 | 0.52 | 0.13 | 0.297 | O 82% |
| 156 | 25.04 to 25.79 | 0.52 | 0.08 | 0.290 | O 82% |
| 157 | 25.72 to 26.27 | 0.52 | 0.08 | 0.282 | O 81% |
| 158 | 25.79 to 26.57 | 0.49 | 0.05 | 0.276 | O 82% |
| 159 | 26.08 to 26.74 | 0.41 | 0.06 | 0.268 | O 83% |
| 160 | 26.33 to 27.00 | 0.44 | 0.06 | 0.262 | O 83% |
| 161 | 26.82 to 27.24 | 0.41 | 0.07 | 0.255 | O 83% |
| 162 | 27.06 to 27.71 | 0.40 | 0.07 | 0.246 | O 85% |
| 163 | 27.52 to 28.00 | 0.42 | 0.04 | 0.238 | O 88% |
| 164 | 27.83 to 28.22 | 0.40 | 0.05 | 0.232 | O 89% |
| 165 | 28.16 to 28.49 | 0.43 | 0.04 | 0.226 | O 89% |
| 166 | 28.55 to 28.92 | 0.48 | 0.03 | 0.218 | O 88% |
| 167 | 28.69 to 29.18 | 0.48 | 0.03 | 0.214 | O 89% |
| 168 | 28.91 to 29.38 | 0.46 | 0.02 | 0.210 | O 89% |
| 169 | 29.07 to 29.54 | 0.44 | 0.03 | 0.206 | O 89% |
| 170 | 29.47 to 29.69 | 0.44 | 0.05 | 0.201 | O 88% |
| 171 | 29.66 to 30.04 | 0.41 | 0.05 | 0.196 | O 86% |
| 172 | 29.97 to 30.42 | 0.28 | 0.11 | 0.188 | O 82% |
| 173 | 30.29 to 30.47 | 0.04 | 0.06 | 0.185 | O 77% |
| 174 | 30.44 to 30.58 | 0.04 | 0.04 | 0.184 | O 77% |
| 175 | 30.50 to 30.75 | 0.10 | 0.07 | 0.182 | O 77% |
| 176 | 30.58 to 30.97 | 0.11 | 0.07 | 0.179 | O 77% |
| 177 | 30.77 to 31.05 | 0.20 | 0.08 | 0.176 | O 79% |
| 178 | 30.98 to 31.21 | 0.16 | 0.08 | 0.174 | O 78% |
| 179 | 31.10 to 31.39 | 0.24 | 0.08 | 0.171 | O 79% |
| 180 | 31.29 to 31.65 | 0.22 | 0.05 | 0.167 | O 78% |

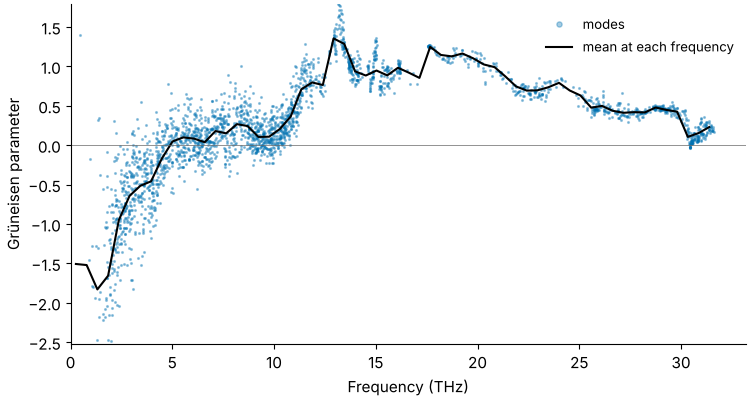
The volume Grüneisen parameters of 2,500 modes of F2 picked at random from the mesh, of which 20 lie outside the plot. A positive one softens as the crystal swells. Modes with a negative one hold 37.0% of the heat capacity at 300 K.

#### Expansion to first order

Warming at a fixed cell builds up a thermal pressure, positive in compression, whose slope with temperature is Σ c·γᵢ/V over the modes, where c is a mode's heat capacity. Letting the cell yield turns that into α = S·Σ c·γ/V. At 300 K, Cv = 2.1752 k per atom and V = 14.298 Å³ per atom, so Cv/V = 2.1004 MPa/K.

| Direction | γ, weighted by heat capacity | Thermal pressure's slope (MPa/K) | α (10⁻⁶/K) |
| --- | --- | --- | --- |
| xx | 0.251 | 0.528 | 6.83 |
| yy | −0.089 | −0.186 | −4.16 |
| zz | 0.124 | 0.260 | 1.86 |
| yz | −0.125 | −0.262 | −7.46 |
| xz | 0.054 | 0.113 | 3.00 |
| xy | 0.034 | 0.072 | 8.08 |

The first three add up to a volume coefficient of 4.5×10⁻⁶/K, and the shears are engineering strains. The tensor's principal values are −7.2, 3.6, 8.2×10⁻⁶/K. Zero-point motion alone swells the static cell by 0.54% in volume. The heat capacity at constant pressure adds T·V·α·C·α, which is 0.0024 k per atom at 300 K.

| T (K) | γ = αBV/Cv | α along a (10⁻⁶/K) | along b | along c | α volume | Volume over the static one (%) | Cp (J/(K mol of atoms)) |
| --- | --- | --- | --- | --- | --- | --- | --- |
| 30 | −0.877 | 0.16 | −0.53 | −0.93 | −1.74 | 0.537 | 1.152 |
| 40 | −0.694 | 0.46 | −0.74 | −1.55 | −2.48 | 0.535 | 2.074 |
| 50 | −0.561 | 0.83 | −0.97 | −1.97 | −2.96 | 0.532 | 3.059 |
| 75 | −0.339 | 1.77 | −1.43 | −2.34 | −3.25 | 0.524 | 5.550 |
| 100 | −0.201 | 2.67 | −1.62 | −2.27 | −2.73 | 0.517 | 7.885 |
| 125 | −0.105 | 3.49 | −1.60 | −2.06 | −1.81 | 0.511 | 9.942 |
| 150 | −0.036 | 4.23 | −1.46 | −1.81 | −0.73 | 0.508 | 11.699 |
| 200 | 0.055 | 5.42 | −1.02 | −1.31 | 1.38 | 0.510 | 14.469 |
| 250 | 0.110 | 6.26 | −0.57 | −0.87 | 3.14 | 0.521 | 16.531 |
| 300 | 0.145 | 6.83 | −0.16 | −0.52 | 4.53 | 0.540 | 18.106 |
| 350 | 0.168 | 7.23 | 0.17 | −0.25 | 5.60 | 0.566 | 19.327 |
| 400 | 0.184 | 7.52 | 0.44 | −0.03 | 6.42 | 0.596 | 20.283 |
| 450 | 0.195 | 7.73 | 0.66 | 0.13 | 7.06 | 0.630 | 21.037 |
| 500 | 0.203 | 7.88 | 0.84 | 0.27 | 7.56 | 0.666 | 21.638 |
| 600 | 0.214 | 8.10 | 1.10 | 0.46 | 8.28 | 0.746 | 22.516 |
| 700 | 0.220 | 8.23 | 1.27 | 0.58 | 8.76 | 0.831 | 23.109 |
| 800 | 0.224 | 8.32 | 1.40 | 0.67 | 9.08 | 0.921 | 23.525 |
| 900 | 0.227 | 8.38 | 1.48 | 0.73 | 9.31 | 1.013 | 23.828 |
| 1000 | 0.229 | 8.42 | 1.55 | 0.78 | 9.48 | 1.107 | 24.055 |

Under 30 K the mesh is too coarse for the few modes that count.

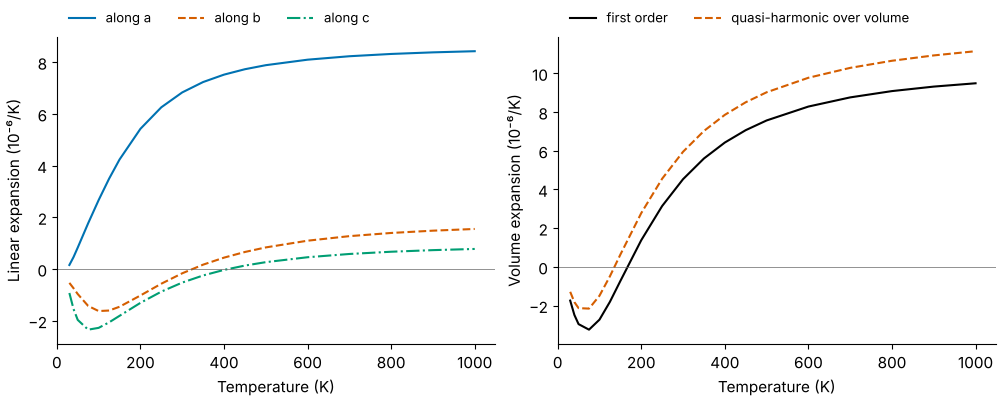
The coefficients of thermal expansion of F2, along the conventional cell's axes to first order (left) and of its volume (right). The quasi-harmonic curve ends where its least free energy leaves the volumes in the fit, or at 1,000 K.

#### The quasi-harmonic approximation over volume

At each of these volumes the cell's shape and the atoms were relaxed in the static potential, and the phonons were calculated again. Energies are in meV per atom, the static one being measured from the static minimum.

| Change (%) | Volume (Å³/atom) | Static energy | Static pressure (GPa) | Lowest mode (THz) | Mean (THz) | Phonons' free energy at 0 K | 300 K | 600 K | 900 K | In the fit |
| --- | --- | --- | --- | --- | --- | --- | --- | --- | --- | --- |
| −3.5 | 13.798 | 3.32 | 2.027 | 0.31 | 12.329 | 76.49 | 48.66 | −34.93 | −154.22 | yes |
| −2.0 | 14.012 | 1.13 | 1.230 | 0.31 | 12.263 | 76.08 | 48.14 | −35.76 | −155.40 | yes |
| −1.0 | 14.155 | 0.29 | 0.644 | 0.32 | 12.213 | 75.76 | 47.74 | −36.39 | −156.28 | yes |
| 0.0 | 14.298 | 0.00 | 0.000 | 0.33 | 12.163 | 75.45 | 47.43 | −36.82 | −156.87 | yes |
| 1.0 | 14.441 | 0.31 | −0.695 | 0.34 | 12.109 | 75.12 | 47.09 | −37.29 | −157.51 | yes |
| 2.0 | 14.584 | 1.25 | −1.419 | 0.35 | 12.053 | 74.77 | 46.75 | −37.75 | −158.13 | yes |
| 3.5 | 14.799 | 3.88 | −2.512 | 0.36 | 11.967 | 74.24 | 46.23 | −38.45 | −159.07 | yes |
| 5.0 | 15.013 | 7.96 | −3.570 | 0.37 | 11.882 | 73.71 | 45.68 | −39.21 | −160.10 | yes |
| 7.0 | 15.299 | 15.52 | −4.879 | 0.38 | 11.770 | 73.02 | 44.89 | −40.36 | −161.69 | yes |
| 9.5 | 15.657 | 28.04 | −6.298 | 0.37 | 11.636 | 72.19 | 43.80 | −42.06 | −164.09 | yes |

The static energy is fitted by a third-order Birch–Murnaghan curve, which gives the calculated pressures within 0.23 GPa, and the phonons' free energy by a parabola, which misses it at 300 K by at most 0.058 meV per atom. Their sum F is least at the equilibrium volume. There B = V·∂²F/∂V², α = (∂s/∂V)/B with s the entropy, and Cp = Cv + T·V·B·α².

| T (K) | Volume (Å³/atom) | B (GPa) | α volume (10⁻⁶/K) | The same to first order | Cp (J/(K mol of atoms)) |
| --- | --- | --- | --- | --- | --- |
| 0 | 14.3591 | 67.8 | 0.0 | 0.0 | 0.000 |
| 50 | 14.3582 | 67.7 | −2.1 | −3.0 | 3.041 |
| 75 | 14.3578 | 67.7 | −2.2 | −3.2 | 5.537 |
| 100 | 14.3568 | 67.7 | −1.5 | −2.7 | 7.880 |
| 125 | 14.3564 | 67.6 | −0.5 | −1.8 | 9.942 |
| 150 | 14.3568 | 67.6 | 0.6 | −0.7 | 11.704 |
| 200 | 14.3578 | 67.5 | 2.8 | 1.4 | 14.479 |
| 250 | 14.3605 | 67.5 | 4.6 | 3.1 | 16.542 |
| 300 | 14.3643 | 67.4 | 5.9 | 4.5 | 18.116 |
| 350 | 14.3689 | 67.4 | 7.0 | 5.6 | 19.336 |
| 400 | 14.3745 | 67.3 | 7.9 | 6.4 | 20.289 |
| 450 | 14.3801 | 67.3 | 8.5 | 7.1 | 21.041 |
| 500 | 14.3866 | 67.3 | 9.0 | 7.6 | 21.639 |
| 600 | 14.4000 | 67.2 | 9.8 | 8.3 | 22.512 |
| 700 | 14.4144 | 67.1 | 10.3 | 8.8 | 23.101 |
| 800 | 14.4298 | 67.0 | 10.6 | 9.1 | 23.513 |
| 900 | 14.4451 | 67.0 | 10.9 | 9.3 | 23.811 |
| 1000 | 14.4614 | 66.9 | 11.1 | 9.5 | 24.035 |

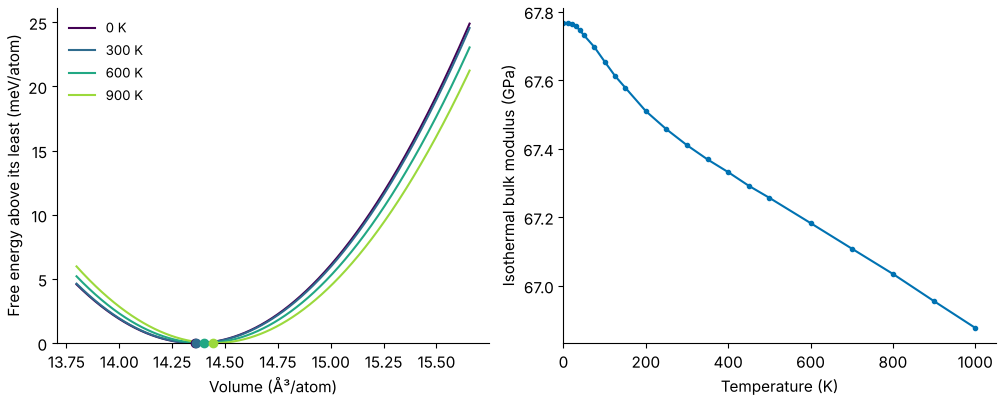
The fitted quasi-harmonic free energy of F2 against volume, each curve measured from its own lowest value, with a dot on each minimum that lies inside the range (left). The bulk modulus is the curvature at the minimum (right).

#### Error bars

The first-order calculation was repeated with a supercell of 1200 atoms, a mesh of 4×6×4 and strains of ±1.0%. Its lowest mode is 0.08i THz. At 300 K the two runs give the following.

| Run | α along a (10⁻⁶/K) | along b | along c | α volume | γ = αBV/Cv | Static B (GPa) | Cp (J/(K mol of atoms)) | Entropy (J/(K mol of atoms)) |
| --- | --- | --- | --- | --- | --- | --- | --- | --- |
| Main | 6.83 | −0.16 | −0.52 | 4.53 | 0.15 | 67.29 | 18.11 | 19.42 |
| Repeated | 7.71 | −0.87 | 0.09 | 5.11 | 0.16 | 67.24 | 18.11 | 19.42 |

The fit over volume was repeated without an outer volume.

| Fit | B (GPa) | α volume (10⁻⁶/K) |
| --- | --- | --- |
| All volumes | 67.41 | 5.95 |
| Without the smallest | 70.66 | 4.35 |
| Without the largest | 67.29 | 6.18 |

| Value | Source | Arithmetic | Change |
| --- | --- | --- | --- |
| Volume expansion, first order (10⁻⁶/K) | supercell, mesh and strain | 5.11 − 4.53 | 0.58 |
| Volume expansion, first order (10⁻⁶/K) | the two theories | 5.95 − 4.53 | 1.42 |
| Volume expansion, quasi-harmonic over volume (10⁻⁶/K) | the two theories | 4.53 − 5.95 | −1.42 |
| Volume expansion, quasi-harmonic over volume (10⁻⁶/K) | the fit's range | 4.35 − 5.95 | −1.60 |
| Grüneisen parameter, αBV/Cv | supercell, mesh and strain | 0.16 − 0.15 | 0.01 |
| Grüneisen parameter, αBV/Cv | the two theories | 1.42 × 0.0320, which is BV/Cv in 10⁶ K | 0.05 |
| Cp (J/(K mol of atoms)) | supercell, mesh and strain | 18.11 − 18.11 | 0.00 |
| Cp (J/(K mol of atoms)) | the expansion's bar | 2 × 1.53/19.03 × 0.02, which is Cp − Cv; 19.03 is the sum of the principal expansions without their signs | 0.00 |
| Vibrational entropy (J/(K mol of atoms)) | supercell, mesh and strain | 19.42 − 19.42 | 0.00 |
| Static bulk modulus (GPa) | supercell, mesh and strain | 67.24 − 67.29 | −0.05 |
| Bulk modulus, quasi-harmonic over volume (GPa) | the fit's range | 70.66 − 67.41 | 3.25 |

A value's bar is the root of the sum of the squares of its changes, and at least one in the last place that is printed.

### The polymorph's values

| At 300 K | Value | Error bar | The bar covers |
| --- | --- | --- | --- |
| Volume expansion, first order (10⁻⁶/K) | 4.5 | ±1.5 | supercell, mesh and strain; the two theories |
| Volume expansion, quasi-harmonic over volume (10⁻⁶/K) | 5.9 | ±2.1 | the two theories; the fit's range |
| Grüneisen parameter, αBV/Cv | 0.15 | ±0.05 | supercell, mesh and strain; the two theories |
| Cp (J/(K mol of atoms)) | 18.11 | ±0.01 | supercell, mesh and strain; the expansion's bar |
| Vibrational entropy (J/(K mol of atoms)) | 19.42 | ±0.01 | supercell, mesh and strain |
| Static bulk modulus (GPa) | 67.3 | ±0.1 | supercell, mesh and strain |
| Bulk modulus, quasi-harmonic over volume (GPa) | 67.4 | ±3.2 | the fit's range |
| Cp (J/(g K)) | 0.574 | ±0.001 | supercell, mesh and strain; the expansion's bar |
| Debye temperature of the hot limit, from the mean square frequency (K) | 921 | not calculated | nothing |

The linear expansion of F2 at 300 K, to first order and in 10⁻⁶/K, is:

| Run | Along a | Along b | Along c | Least principal value | Middle | Greatest |
| --- | --- | --- | --- | --- | --- | --- |
| Main | 6.8 | −0.2 | −0.5 | −7.2 | 3.6 | 8.2 |
| Repeated with other settings | 7.7 | −0.9 | 0.1 | −7.1 | 3.4 | 8.9 |

No bar covers anharmonicity beyond the quasi-harmonic level or the functional's error. The potential has no spins, so magnetic order, its heat capacity and its coupling to the lattice are left out. No separate long-range electric term is added to the phonons, so the splitting of longitudinal from transverse optical modes is missing at Γ and rough near it. Values above room temperature assume that the phase survives.

## Thermal conductivity of the lattice of polymorph F2

The phonons here are calculated in the learned interatomic potential that was used for the structure search.

Phonons carry heat in two ways. Each mode travels as a particle until it is scattered, which gives κ = Σ c·v·v·τ/V from its heat capacity c, group velocity v and lifetime τ. Where branches lie closer together than their widths, heat also passes between them like a wave. That second part, the coherence, comes from the terms of the Green–Kubo formula that join two different branches at one wave vector, each weighted by a Lorentzian of their difference in frequency with the sum of their widths. It is negligible in simple crystals, but its share grows with temperature, and it can dominate in large or soft cells. Both need the modes' widths, and so the cubic part of the energy.

Polymorph F2's values are those of ordering F2-1 (P-1, 60 atoms) alone. It stands for 100% of the weight at 300 K, which is its own and that of any other orderings that weren't calculated and are assigned to it. It is periodic, so disorder among the sites isn't included.

### Polymorph F2

The structure (60 atoms in the primitive cell) is at rest in the potential, and its harmonic constants come from a supercell of 2820 atoms.

#### How anharmonic it is

Six supercells were drawn at each temperature from the harmonic phonons' own distribution of displacements, with zero-point motion and without modes under 0.3 THz. The measure is the rms of the force that the harmonic constants miss, over the rms of the whole force. The test's supercell is smaller than the phonons', and has harmonic constants of its own. Perturbation theory is taken here to be rough where that passes 0.4.

| T (K) | All atoms | O | V | Nb | Sn |
| --- | --- | --- | --- | --- | --- |
| 100 | 0.174 | 0.163 | 0.184 | 0.182 | 0.201 |
| 300 | 0.245 | 0.246 | 0.244 | 0.239 | 0.274 |
| 600 | 0.338 | 0.343 | 0.324 | 0.372 | 0.309 |

#### Third-order force constants

Each atom of the primitive cell was moved by ±0.03 Å along each axis, together with each atom within 5.33 Å of it, in a supercell of 180 atoms. That took 97,056 supercells. From the force F on a third atom, Φ = −[F(+,+) − F(+,−) − F(−,+) + F(−,−)]/(4h²), where h is the step. The constants were kept for the 58,620 ordered sets of three atoms, the first in the primitive cell, that all lie within that range of one another. They should not depend on the order of the three, and averaging over the orders changed them by 0.25%. They should also sum to zero over any one atom, since moving the whole crystal costs nothing. The cut-off breaks that rule slightly, and restoring it changed them by 1.47%.

#### Widths

A mode decays into two others, or merges with one, at a rate given by the golden rule, and its width is that rate over 2π. The sum runs over a mesh of 64 wave vectors, of which 36 are distinct, with tetrahedra for the conservation of energy. Natural isotopes add a width that doesn't depend on temperature. Widths here are full widths in THz, and a lifetime is τ = 1/(2π × width). These are the optical modes at Γ. The rule fails for a mode that is wider than its frequency, and overstates the isotopes' width in a flat branch. No separate long-range electric term is added to the phonons, so the splitting of longitudinal from transverse optical modes is missing at Γ and rough near it.

| Mode | THz | Width at 100 K | 300 K | 600 K | From isotopes | Lifetime at 300 K (ps) |
| --- | --- | --- | --- | --- | --- | --- |
| 4 | 1.60 | 0.0104 | 0.0431 | 0.0903 | 0.0000 | 3.69 |
| 5 | 1.73 | 0.0106 | 0.0457 | 0.0963 | 0.0000 | 3.48 |
| 6 | 1.84 | 0.0076 | 0.0326 | 0.0688 | 0.0000 | 4.87 |
| 7 | 1.95 | 0.0128 | 0.0570 | 0.1210 | 0.0001 | 2.79 |
| 8 | 2.09 | 0.0083 | 0.0375 | 0.0796 | 0.0001 | 4.24 |
| 9 | 2.23 | 0.0144 | 0.0629 | 0.1325 | 0.0001 | 2.53 |
| 10 | 2.44 | 0.0099 | 0.0457 | 0.0974 | 0.0000 | 3.48 |
| 11 | 2.69 | 0.0160 | 0.0736 | 0.1566 | 0.0000 | 2.16 |
| 12 | 2.70 | 0.0105 | 0.0467 | 0.0991 | 0.0000 | 3.40 |
| 13 | 2.72 | 0.0100 | 0.0472 | 0.1012 | 0.0001 | 3.37 |
| 14 | 2.75 | 0.0136 | 0.0587 | 0.1239 | 0.0001 | 2.71 |
| 15 | 2.80 | 0.0171 | 0.0778 | 0.1661 | 0.0001 | 2.04 |
| 16 | 2.85 | 0.0165 | 0.0696 | 0.1463 | 0.0001 | 2.29 |
| 17 | 2.99 | 0.0117 | 0.0513 | 0.1085 | 0.0001 | 3.10 |
| 18 | 3.05 | 0.0155 | 0.0684 | 0.1449 | 0.0001 | 2.32 |
| 19 | 3.18 | 0.0211 | 0.0939 | 0.1996 | 0.0001 | 1.69 |
| 20 | 3.21 | 0.0145 | 0.0638 | 0.1350 | 0.0001 | 2.49 |
| 21 | 3.35 | 0.0167 | 0.0756 | 0.1613 | 0.0001 | 2.10 |
| 22 | 3.37 | 0.0144 | 0.0632 | 0.1342 | 0.0000 | 2.52 |
| 23 | 3.43 | 0.0169 | 0.0759 | 0.1621 | 0.0001 | 2.10 |
| 24 | 3.62 | 0.0123 | 0.0597 | 0.1290 | 0.0001 | 2.66 |
| 25 | 3.66 | 0.0120 | 0.0535 | 0.1150 | 0.0003 | 2.96 |
| 26 | 3.67 | 0.0161 | 0.0739 | 0.1587 | 0.0004 | 2.14 |
| 27 | 3.69 | 0.0161 | 0.0752 | 0.1618 | 0.0001 | 2.11 |
| 28 | 3.90 | 0.0165 | 0.0739 | 0.1576 | 0.0002 | 2.15 |
| 29 | 3.99 | 0.0223 | 0.0989 | 0.2119 | 0.0001 | 1.61 |
| 30 | 4.11 | 0.0191 | 0.0853 | 0.1822 | 0.0001 | 1.86 |
| 31 | 4.14 | 0.0216 | 0.0929 | 0.1977 | 0.0002 | 1.71 |
| 32 | 4.33 | 0.0143 | 0.0595 | 0.1267 | 0.0006 | 2.65 |
| 33 | 4.37 | 0.0175 | 0.0713 | 0.1510 | 0.0003 | 2.22 |
| 34 | 4.53 | 0.0252 | 0.1034 | 0.2193 | 0.0001 | 1.54 |
| 35 | 4.56 | 0.0275 | 0.1052 | 0.2206 | 0.0003 | 1.51 |
| 36 | 4.64 | 0.0256 | 0.1085 | 0.2301 | 0.0001 | 1.47 |
| 37 | 4.64 | 0.0230 | 0.0993 | 0.2124 | 0.0002 | 1.60 |
| 38 | 4.69 | 0.0242 | 0.0967 | 0.2043 | 0.0006 | 1.64 |
| 39 | 4.77 | 0.0331 | 0.1256 | 0.2631 | 0.0002 | 1.27 |
| 40 | 5.13 | 0.0358 | 0.1377 | 0.2882 | 0.0001 | 1.16 |
| 41 | 5.20 | 0.0323 | 0.1316 | 0.2780 | 0.0002 | 1.21 |
| 42 | 5.23 | 0.0258 | 0.1114 | 0.2388 | 0.0003 | 1.42 |
| 43 | 5.28 | 0.0377 | 0.1347 | 0.2798 | 0.0001 | 1.18 |
| 44 | 5.39 | 0.0300 | 0.1129 | 0.2359 | 0.0004 | 1.41 |
| 45 | 5.49 | 0.0374 | 0.1326 | 0.2758 | 0.0002 | 1.20 |
| 46 | 5.56 | 0.0440 | 0.1698 | 0.3561 | 0.0002 | 0.936 |
| 47 | 5.63 | 0.0325 | 0.1223 | 0.2562 | 0.0002 | 1.30 |
| 48 | 5.90 | 0.0344 | 0.1303 | 0.2743 | 0.0003 | 1.22 |
| 49 | 5.91 | 0.0422 | 0.1590 | 0.3336 | 0.0002 | 0.999 |
| 50 | 6.11 | 0.0392 | 0.1540 | 0.3249 | 0.0005 | 1.03 |
| 51 | 6.11 | 0.0430 | 0.1585 | 0.3331 | 0.0005 | 1.00 |
| 52 | 6.22 | 0.0473 | 0.1733 | 0.3624 | 0.0005 | 0.915 |
| 53 | 6.26 | 0.0419 | 0.1538 | 0.3226 | 0.0005 | 1.03 |
| 54 | 6.44 | 0.0432 | 0.1711 | 0.3623 | 0.0006 | 0.927 |
| 55 | 6.44 | 0.0398 | 0.1478 | 0.3098 | 0.0006 | 1.07 |
| 56 | 6.63 | 0.0535 | 0.1978 | 0.4151 | 0.0004 | 0.803 |
| 57 | 6.69 | 0.0600 | 0.2299 | 0.4848 | 0.0005 | 0.691 |
| 58 | 6.74 | 0.0483 | 0.1969 | 0.4180 | 0.0002 | 0.807 |
| 59 | 6.75 | 0.0422 | 0.1616 | 0.3396 | 0.0004 | 0.982 |
| 60 | 6.78 | 0.0417 | 0.1828 | 0.3929 | 0.0008 | 0.867 |
| 61 | 7.02 | 0.0510 | 0.1875 | 0.3945 | 0.0003 | 0.848 |
| 62 | 7.09 | 0.0432 | 0.1700 | 0.3596 | 0.0004 | 0.934 |
| 63 | 7.15 | 0.0566 | 0.2053 | 0.4305 | 0.0003 | 0.774 |
| 64 | 7.26 | 0.0554 | 0.2088 | 0.4393 | 0.0004 | 0.761 |
| 65 | 7.38 | 0.0456 | 0.1635 | 0.3412 | 0.0006 | 0.970 |
| 66 | 7.48 | 0.0606 | 0.2105 | 0.4388 | 0.0001 | 0.756 |
| 67 | 7.57 | 0.0493 | 0.1809 | 0.3794 | 0.0003 | 0.878 |
| 68 | 7.72 | 0.0563 | 0.2061 | 0.4329 | 0.0006 | 0.770 |
| 69 | 7.79 | 0.0588 | 0.1984 | 0.4102 | 0.0003 | 0.801 |
| 70 | 7.98 | 0.0535 | 0.1848 | 0.3852 | 0.0006 | 0.858 |
| 71 | 8.04 | 0.0597 | 0.2069 | 0.4335 | 0.0003 | 0.768 |
| 72 | 8.12 | 0.0887 | 0.2991 | 0.6169 | 0.0009 | 0.530 |
| 73 | 8.33 | 0.0710 | 0.2241 | 0.4621 | 0.0006 | 0.708 |
| 74 | 8.39 | 0.0908 | 0.2787 | 0.5699 | 0.0008 | 0.569 |
| 75 | 8.50 | 0.0581 | 0.1904 | 0.3934 | 0.0006 | 0.833 |
| 76 | 8.57 | 0.0678 | 0.2134 | 0.4378 | 0.0005 | 0.744 |
| 77 | 8.74 | 0.0546 | 0.1789 | 0.3718 | 0.0004 | 0.888 |
| 78 | 8.78 | 0.0676 | 0.2176 | 0.4486 | 0.0008 | 0.729 |
| 79 | 8.81 | 0.0718 | 0.2235 | 0.4605 | 0.0003 | 0.711 |
| 80 | 8.83 | 0.0578 | 0.1788 | 0.3668 | 0.0005 | 0.888 |
| 81 | 9.04 | 0.0494 | 0.1638 | 0.3393 | 0.0001 | 0.971 |
| 82 | 9.11 | 0.0719 | 0.2210 | 0.4531 | 0.0004 | 0.719 |
| 83 | 9.34 | 0.0614 | 0.1962 | 0.4052 | 0.0004 | 0.810 |
| 84 | 9.34 | 0.0671 | 0.2071 | 0.4242 | 0.0004 | 0.767 |
| 85 | 9.39 | 0.0700 | 0.2053 | 0.4181 | 0.0009 | 0.772 |
| 86 | 9.50 | 0.0535 | 0.1659 | 0.3427 | 0.0005 | 0.957 |
| 87 | 9.53 | 0.0618 | 0.1928 | 0.3968 | 0.0005 | 0.824 |
| 88 | 9.56 | 0.0658 | 0.1977 | 0.4051 | 0.0007 | 0.802 |
| 89 | 9.65 | 0.0535 | 0.1681 | 0.3472 | 0.0005 | 0.944 |
| 90 | 9.73 | 0.0765 | 0.2279 | 0.4668 | 0.0007 | 0.696 |
| 91 | 9.76 | 0.0666 | 0.2002 | 0.4092 | 0.0007 | 0.792 |
| 92 | 9.83 | 0.0758 | 0.2195 | 0.4467 | 0.0005 | 0.723 |
| 93 | 9.99 | 0.0594 | 0.1775 | 0.3639 | 0.0005 | 0.894 |
| 94 | 10.12 | 0.0735 | 0.2322 | 0.4762 | 0.0007 | 0.683 |
| 95 | 10.13 | 0.0829 | 0.2579 | 0.5306 | 0.0007 | 0.615 |
| 96 | 10.14 | 0.0692 | 0.2150 | 0.4441 | 0.0008 | 0.737 |
| 97 | 10.22 | 0.0711 | 0.2304 | 0.4790 | 0.0007 | 0.689 |
| 98 | 10.28 | 0.0854 | 0.2689 | 0.5529 | 0.0005 | 0.591 |
| 99 | 10.37 | 0.0746 | 0.2186 | 0.4470 | 0.0006 | 0.726 |
| 100 | 10.42 | 0.0783 | 0.2221 | 0.4513 | 0.0010 | 0.713 |
| 101 | 10.50 | 0.0632 | 0.1856 | 0.3798 | 0.0008 | 0.853 |
| 102 | 10.61 | 0.0792 | 0.2224 | 0.4516 | 0.0009 | 0.713 |
| 103 | 10.66 | 0.0786 | 0.2272 | 0.4631 | 0.0013 | 0.697 |
| 104 | 10.74 | 0.0892 | 0.2649 | 0.5431 | 0.0007 | 0.599 |
| 105 | 10.83 | 0.0964 | 0.2734 | 0.5545 | 0.0006 | 0.581 |
| 106 | 10.99 | 0.0975 | 0.2779 | 0.5659 | 0.0009 | 0.571 |
| 107 | 11.13 | 0.0901 | 0.2691 | 0.5553 | 0.0007 | 0.590 |
| 108 | 11.18 | 0.0737 | 0.2082 | 0.4229 | 0.0009 | 0.761 |
| 109 | 11.27 | 0.1136 | 0.2970 | 0.5950 | 0.0005 | 0.535 |
| 110 | 11.41 | 0.1006 | 0.2776 | 0.5633 | 0.0004 | 0.572 |
| 111 | 11.47 | 0.1319 | 0.3629 | 0.7377 | 0.0004 | 0.438 |
| 112 | 11.50 | 0.1512 | 0.3769 | 0.7503 | 0.0013 | 0.421 |
| 113 | 11.59 | 0.1300 | 0.3374 | 0.6840 | 0.0004 | 0.471 |
| 114 | 11.84 | 0.1493 | 0.3744 | 0.7490 | 0.0003 | 0.425 |
| 115 | 11.96 | 0.1637 | 0.4085 | 0.8164 | 0.0001 | 0.389 |
| 116 | 12.46 | 0.2046 | 0.5278 | 1.0648 | 0.0002 | 0.301 |
| 117 | 12.68 | 0.1553 | 0.3906 | 0.7962 | 0.0001 | 0.407 |
| 118 | 13.05 | 0.1815 | 0.4403 | 0.8983 | 0.0012 | 0.360 |
| 119 | 13.13 | 0.2514 | 0.5588 | 1.1067 | 0.0068 | 0.281 |
| 120 | 13.34 | 0.2174 | 0.5160 | 1.0433 | 0.0008 | 0.308 |
| 121 | 13.34 | 0.2141 | 0.4884 | 0.9756 | 0.0067 | 0.321 |
| 122 | 13.48 | 0.1974 | 0.4670 | 0.9404 | 0.0005 | 0.340 |
| 123 | 13.57 | 0.1890 | 0.4418 | 0.8909 | 0.0000 | 0.360 |
| 124 | 13.66 | 0.1637 | 0.3860 | 0.7830 | 0.0103 | 0.402 |
| 125 | 13.82 | 0.1864 | 0.4263 | 0.8584 | 0.0044 | 0.369 |
| 126 | 13.86 | 0.1622 | 0.3727 | 0.7509 | 0.0023 | 0.424 |
| 127 | 13.99 | 0.1575 | 0.3797 | 0.7782 | 0.0014 | 0.418 |
| 128 | 14.04 | 0.1813 | 0.4409 | 0.9120 | 0.0020 | 0.359 |
| 129 | 14.58 | 0.1833 | 0.4164 | 0.8456 | 0.0001 | 0.382 |
| 130 | 14.71 | 0.2030 | 0.4293 | 0.8376 | 0.0026 | 0.369 |
| 131 | 14.88 | 0.1809 | 0.3930 | 0.7755 | 0.0045 | 0.400 |
| 132 | 14.91 | 0.1692 | 0.4039 | 0.8347 | 0.0000 | 0.394 |
| 133 | 15.20 | 0.1670 | 0.3831 | 0.7644 | 0.0155 | 0.399 |
| 134 | 15.33 | 0.1772 | 0.4047 | 0.8002 | 0.0061 | 0.387 |
| 135 | 15.46 | 0.1740 | 0.3755 | 0.7330 | 0.0012 | 0.423 |
| 136 | 15.50 | 0.1341 | 0.3020 | 0.6025 | 0.0024 | 0.523 |
| 137 | 16.08 | 0.1964 | 0.4023 | 0.7803 | 0.0019 | 0.394 |
| 138 | 16.18 | 0.2325 | 0.4683 | 0.9052 | 0.0035 | 0.337 |
| 139 | 17.59 | 0.1725 | 0.4065 | 0.8193 | 0.0168 | 0.376 |
| 140 | 17.63 | 0.1854 | 0.4119 | 0.8175 | 0.0232 | 0.366 |
| 141 | 18.38 | 0.1677 | 0.3676 | 0.7314 | 0.0002 | 0.433 |
| 142 | 18.89 | 0.1939 | 0.3965 | 0.7674 | 0.0014 | 0.400 |
| 143 | 19.24 | 0.2029 | 0.4086 | 0.7872 | 0.0018 | 0.388 |
| 144 | 20.06 | 0.1590 | 0.3348 | 0.6616 | 0.0029 | 0.471 |
| 145 | 20.33 | 0.1744 | 0.3515 | 0.6823 | 0.0017 | 0.451 |
| 146 | 20.62 | 0.2333 | 0.4410 | 0.8337 | 0.0009 | 0.360 |
| 147 | 21.92 | 0.1721 | 0.3219 | 0.6085 | 0.0031 | 0.490 |
| 148 | 21.93 | 0.1896 | 0.3506 | 0.6572 | 0.0027 | 0.450 |
| 149 | 22.38 | 0.1767 | 0.3252 | 0.6099 | 0.0029 | 0.485 |
| 150 | 22.43 | 0.1721 | 0.3266 | 0.6163 | 0.0023 | 0.484 |
| 151 | 22.84 | 0.1725 | 0.3227 | 0.6085 | 0.0018 | 0.490 |
| 152 | 23.30 | 0.1625 | 0.2999 | 0.5613 | 0.0023 | 0.527 |
| 153 | 24.00 | 0.1559 | 0.3029 | 0.5734 | 0.0009 | 0.524 |
| 154 | 24.17 | 0.1906 | 0.3390 | 0.6230 | 0.0000 | 0.470 |
| 155 | 24.61 | 0.2171 | 0.3800 | 0.6929 | 0.0011 | 0.418 |
| 156 | 25.17 | 0.3168 | 0.5166 | 0.9155 | 0.0021 | 0.307 |
| 157 | 25.77 | 0.1160 | 0.2401 | 0.4590 | 0.0138 | 0.627 |
| 158 | 25.80 | 0.1120 | 0.2297 | 0.4382 | 0.0091 | 0.667 |
| 159 | 26.11 | 0.1707 | 0.2783 | 0.4951 | 0.0020 | 0.568 |
| 160 | 26.34 | 0.1451 | 0.2567 | 0.4687 | 0.0065 | 0.605 |
| 161 | 27.05 | 0.2733 | 0.3955 | 0.6735 | 0.0070 | 0.395 |
| 162 | 27.06 | 0.2275 | 0.3410 | 0.5862 | 0.0058 | 0.459 |
| 163 | 27.84 | 0.3924 | 0.5528 | 0.9255 | 0.0072 | 0.284 |
| 164 | 27.91 | 0.3499 | 0.4871 | 0.8125 | 0.0036 | 0.324 |
| 165 | 28.26 | 0.3259 | 0.4588 | 0.7662 | 0.0098 | 0.340 |
| 166 | 28.54 | 0.1566 | 0.2472 | 0.4285 | 0.0000 | 0.644 |
| 167 | 29.01 | 0.1320 | 0.2063 | 0.3555 | 0.0095 | 0.737 |
| 168 | 29.06 | 0.2103 | 0.3176 | 0.5410 | 0.0086 | 0.488 |
| 169 | 29.12 | 0.1321 | 0.2116 | 0.3671 | 0.0099 | 0.719 |
| 170 | 29.55 | 0.2326 | 0.3328 | 0.5546 | 0.0129 | 0.460 |
| 171 | 29.72 | 0.1219 | 0.1912 | 0.3283 | 0.0094 | 0.794 |
| 172 | 30.04 | 0.1472 | 0.2148 | 0.3596 | 0.0010 | 0.738 |
| 173 | 30.46 | 0.0230 | 0.0336 | 0.0561 | 0.0311 | 2.46 |
| 174 | 30.46 | 0.0309 | 0.0434 | 0.0716 | 0.0295 | 2.18 |
| 175 | 30.61 | 0.0294 | 0.0430 | 0.0719 | 0.0318 | 2.13 |
| 176 | 30.78 | 0.0426 | 0.0621 | 0.1037 | 0.0212 | 1.91 |
| 177 | 30.96 | 0.1583 | 0.2361 | 0.3965 | 0.0135 | 0.638 |
| 178 | 30.97 | 0.0257 | 0.0367 | 0.0607 | 0.0674 | 1.53 |
| 179 | 31.19 | 0.0310 | 0.0444 | 0.0734 | 0.0300 | 2.14 |
| 180 | 31.33 | 0.1855 | 0.2759 | 0.4626 | 0.0018 | 0.573 |

Over the whole mesh at 300 K, with the branches numbered by frequency and the means weighted by heat capacity:

| Branch | Mean THz | Heat capacity (kJ/(m³ K)) | Mean speed (km/s) | Mean width (THz) | Particle conductivity (mW/(m K)) |
| --- | --- | --- | --- | --- | --- |
| 1 | 1.20 | 15.8 | 2.009 | 0.0183 | 313.1 |
| 2 | 1.40 | 15.8 | 2.256 | 0.0219 | 370.8 |
| 3 | 1.69 | 15.7 | 2.066 | 0.0308 | 188.6 |
| 4 | 1.83 | 16.0 | 1.238 | 0.0378 | 55.9 |
| 5 | 1.97 | 16.0 | 1.351 | 0.0410 | 54.6 |
| 6 | 2.09 | 15.9 | 1.354 | 0.0419 | 57.7 |
| 7 | 2.23 | 15.9 | 0.962 | 0.0489 | 24.4 |
| 8 | 2.32 | 15.9 | 0.992 | 0.0487 | 24.5 |
| 9 | 2.42 | 15.9 | 0.892 | 0.0508 | 21.0 |
| 10 | 2.50 | 15.9 | 0.873 | 0.0551 | 17.4 |
| 11 | 2.58 | 15.9 | 0.904 | 0.0541 | 21.6 |
| 12 | 2.66 | 15.9 | 0.884 | 0.0545 | 21.3 |
| 13 | 2.74 | 15.8 | 0.801 | 0.0567 | 17.9 |
| 14 | 2.82 | 15.8 | 0.839 | 0.0554 | 16.6 |
| 15 | 2.91 | 15.8 | 0.681 | 0.0602 | 8.7 |
| 16 | 2.99 | 15.8 | 0.586 | 0.0640 | 7.2 |
| 17 | 3.07 | 15.8 | 0.636 | 0.0626 | 8.3 |
| 18 | 3.14 | 15.8 | 0.543 | 0.0675 | 5.0 |
| 19 | 3.21 | 15.7 | 0.622 | 0.0679 | 6.5 |
| 20 | 3.28 | 15.7 | 0.640 | 0.0712 | 7.6 |
| 21 | 3.37 | 15.7 | 0.537 | 0.0699 | 5.0 |
| 22 | 3.46 | 15.7 | 0.587 | 0.0753 | 5.3 |
| 23 | 3.53 | 15.7 | 0.558 | 0.0743 | 5.0 |
| 24 | 3.61 | 15.7 | 0.483 | 0.0744 | 3.9 |
| 25 | 3.70 | 15.6 | 0.427 | 0.0763 | 2.6 |
| 26 | 3.77 | 15.6 | 0.497 | 0.0768 | 4.1 |
| 27 | 3.86 | 15.6 | 0.512 | 0.0766 | 3.9 |
| 28 | 3.95 | 15.6 | 0.509 | 0.0778 | 3.7 |
| 29 | 4.04 | 15.5 | 0.511 | 0.0826 | 3.7 |
| 30 | 4.13 | 15.5 | 0.542 | 0.0846 | 4.1 |
| 31 | 4.20 | 15.5 | 0.481 | 0.0859 | 3.0 |
| 32 | 4.27 | 15.5 | 0.452 | 0.0859 | 2.7 |
| 33 | 4.34 | 15.5 | 0.446 | 0.0864 | 3.1 |
| 34 | 4.43 | 15.4 | 0.463 | 0.0909 | 2.7 |
| 35 | 4.51 | 15.4 | 0.457 | 0.0938 | 2.5 |
| 36 | 4.60 | 15.4 | 0.437 | 0.1001 | 2.2 |
| 37 | 4.67 | 15.4 | 0.481 | 0.1068 | 2.5 |
| 38 | 4.79 | 15.3 | 0.546 | 0.1176 | 2.7 |
| 39 | 4.91 | 15.3 | 0.573 | 0.1226 | 2.7 |
| 40 | 5.02 | 15.3 | 0.553 | 0.1285 | 2.6 |
| 41 | 5.13 | 15.2 | 0.486 | 0.1333 | 2.0 |
| 42 | 5.23 | 15.2 | 0.478 | 0.1302 | 1.9 |
| 43 | 5.32 | 15.2 | 0.531 | 0.1388 | 2.3 |
| 44 | 5.42 | 15.1 | 0.546 | 0.1404 | 2.3 |
| 45 | 5.50 | 15.1 | 0.560 | 0.1464 | 2.3 |
| 46 | 5.60 | 15.1 | 0.492 | 0.1540 | 1.7 |
| 47 | 5.69 | 15.0 | 0.587 | 0.1586 | 2.2 |
| 48 | 5.78 | 15.0 | 0.450 | 0.1633 | 1.6 |
| 49 | 5.87 | 15.0 | 0.534 | 0.1612 | 1.8 |
| 50 | 5.97 | 14.9 | 0.479 | 0.1652 | 1.7 |
| 51 | 6.07 | 14.9 | 0.525 | 0.1692 | 1.8 |
| 52 | 6.15 | 14.9 | 0.579 | 0.1709 | 2.2 |
| 53 | 6.23 | 14.8 | 0.606 | 0.1657 | 2.5 |
| 54 | 6.30 | 14.8 | 0.640 | 0.1670 | 2.6 |
| 55 | 6.38 | 14.8 | 0.574 | 0.1648 | 2.2 |
| 56 | 6.46 | 14.7 | 0.611 | 0.1677 | 2.3 |
| 57 | 6.54 | 14.7 | 0.547 | 0.1816 | 1.7 |
| 58 | 6.62 | 14.7 | 0.611 | 0.1757 | 2.3 |
| 59 | 6.74 | 14.6 | 0.521 | 0.1801 | 1.7 |
| 60 | 6.84 | 14.6 | 0.504 | 0.1820 | 1.5 |
| 61 | 6.94 | 14.5 | 0.571 | 0.1787 | 1.9 |
| 62 | 7.03 | 14.5 | 0.625 | 0.1797 | 2.3 |
| 63 | 7.16 | 14.4 | 0.664 | 0.1923 | 2.4 |
| 64 | 7.28 | 14.4 | 0.626 | 0.1924 | 2.1 |
| 65 | 7.41 | 14.3 | 0.622 | 0.1843 | 2.0 |
| 66 | 7.53 | 14.3 | 0.511 | 0.1925 | 1.4 |
| 67 | 7.65 | 14.2 | 0.418 | 0.1949 | 0.9 |
| 68 | 7.74 | 14.2 | 0.487 | 0.1977 | 1.3 |
| 69 | 7.87 | 14.1 | 0.637 | 0.2016 | 1.9 |
| 70 | 7.98 | 14.1 | 0.477 | 0.2105 | 1.1 |
| 71 | 8.09 | 14.0 | 0.451 | 0.2219 | 1.0 |
| 72 | 8.19 | 14.0 | 0.524 | 0.2177 | 1.2 |
| 73 | 8.33 | 13.9 | 0.562 | 0.2248 | 1.5 |
| 74 | 8.41 | 13.9 | 0.499 | 0.2181 | 1.1 |
| 75 | 8.51 | 13.8 | 0.554 | 0.2142 | 1.4 |
| 76 | 8.60 | 13.8 | 0.440 | 0.2152 | 0.8 |
| 77 | 8.70 | 13.7 | 0.491 | 0.2060 | 1.2 |
| 78 | 8.78 | 13.7 | 0.520 | 0.2157 | 1.2 |
| 79 | 8.88 | 13.6 | 0.532 | 0.2022 | 1.4 |
| 80 | 8.96 | 13.6 | 0.478 | 0.2025 | 1.1 |
| 81 | 9.07 | 13.5 | 0.432 | 0.1993 | 0.9 |
| 82 | 9.14 | 13.5 | 0.389 | 0.1988 | 0.7 |
| 83 | 9.21 | 13.5 | 0.394 | 0.1970 | 0.8 |
| 84 | 9.30 | 13.4 | 0.419 | 0.1961 | 0.8 |
| 85 | 9.37 | 13.4 | 0.433 | 0.1985 | 0.9 |
| 86 | 9.44 | 13.4 | 0.423 | 0.1975 | 0.9 |
| 87 | 9.52 | 13.3 | 0.425 | 0.1934 | 0.8 |
| 88 | 9.59 | 13.3 | 0.410 | 0.1988 | 0.8 |
| 89 | 9.67 | 13.2 | 0.404 | 0.2030 | 0.7 |
| 90 | 9.75 | 13.2 | 0.362 | 0.2058 | 0.6 |
| 91 | 9.81 | 13.2 | 0.369 | 0.2175 | 0.6 |
| 92 | 9.87 | 13.1 | 0.402 | 0.2176 | 0.7 |
| 93 | 9.95 | 13.1 | 0.423 | 0.2058 | 0.8 |
| 94 | 10.04 | 13.0 | 0.468 | 0.2115 | 0.9 |
| 95 | 10.13 | 13.0 | 0.417 | 0.2114 | 0.8 |
| 96 | 10.20 | 13.0 | 0.426 | 0.2089 | 0.8 |
| 97 | 10.30 | 12.9 | 0.456 | 0.2229 | 0.9 |
| 98 | 10.37 | 12.9 | 0.461 | 0.2274 | 0.9 |
| 99 | 10.44 | 12.8 | 0.482 | 0.2339 | 1.0 |
| 100 | 10.52 | 12.8 | 0.425 | 0.2319 | 0.8 |
| 101 | 10.59 | 12.7 | 0.509 | 0.2351 | 1.1 |
| 102 | 10.67 | 12.7 | 0.499 | 0.2339 | 0.9 |
| 103 | 10.74 | 12.7 | 0.438 | 0.2376 | 0.7 |
| 104 | 10.82 | 12.6 | 0.376 | 0.2355 | 0.6 |
| 105 | 10.90 | 12.6 | 0.365 | 0.2355 | 0.5 |
| 106 | 10.98 | 12.5 | 0.479 | 0.2497 | 0.9 |
| 107 | 11.08 | 12.5 | 0.415 | 0.2665 | 0.6 |
| 108 | 11.16 | 12.4 | 0.353 | 0.2791 | 0.4 |
| 109 | 11.23 | 12.4 | 0.421 | 0.2967 | 0.5 |
| 110 | 11.33 | 12.3 | 0.324 | 0.3065 | 0.3 |
| 111 | 11.43 | 12.3 | 0.394 | 0.3358 | 0.4 |
| 112 | 11.55 | 12.2 | 0.464 | 0.3504 | 0.5 |
| 113 | 11.72 | 12.1 | 0.543 | 0.3632 | 0.6 |
| 114 | 11.88 | 12.0 | 0.588 | 0.3865 | 0.8 |
| 115 | 12.10 | 11.9 | 0.654 | 0.4187 | 0.9 |
| 116 | 12.35 | 11.7 | 0.655 | 0.5170 | 0.7 |
| 117 | 12.77 | 11.5 | 0.441 | 0.4044 | 0.4 |
| 118 | 12.98 | 11.4 | 0.297 | 0.4258 | 0.2 |
| 119 | 13.14 | 11.3 | 0.364 | 0.5231 | 0.2 |
| 120 | 13.27 | 11.2 | 0.266 | 0.5237 | 0.1 |
| 121 | 13.36 | 11.2 | 0.315 | 0.4906 | 0.2 |
| 122 | 13.44 | 11.1 | 0.243 | 0.5043 | 0.1 |
| 123 | 13.64 | 11.0 | 0.205 | 0.4206 | 0.1 |
| 124 | 13.73 | 10.9 | 0.273 | 0.4167 | 0.1 |
| 125 | 13.83 | 10.9 | 0.313 | 0.4096 | 0.2 |
| 126 | 13.94 | 10.8 | 0.387 | 0.4053 | 0.3 |
| 127 | 14.06 | 10.7 | 0.432 | 0.4307 | 0.3 |
| 128 | 14.18 | 10.7 | 0.419 | 0.4136 | 0.3 |
| 129 | 14.64 | 10.4 | 0.262 | 0.4043 | 0.1 |
| 130 | 14.75 | 10.3 | 0.139 | 0.4509 | 0.0 |
| 131 | 14.85 | 10.3 | 0.152 | 0.4006 | 0.0 |
| 132 | 14.98 | 10.2 | 0.260 | 0.3908 | 0.1 |
| 133 | 15.23 | 10.0 | 0.295 | 0.3780 | 0.2 |
| 134 | 15.35 | 10.0 | 0.479 | 0.3742 | 0.4 |
| 135 | 15.56 | 9.8 | 0.464 | 0.3406 | 0.5 |
| 136 | 15.81 | 9.7 | 1.216 | 0.4056 | 3.4 |
| 137 | 16.12 | 9.5 | 0.151 | 0.4261 | 0.0 |
| 138 | 16.28 | 9.4 | 1.004 | 0.4503 | 3.3 |
| 139 | 17.62 | 8.6 | 0.383 | 0.4091 | 0.3 |
| 140 | 17.92 | 8.5 | 1.470 | 0.4035 | 3.7 |
| 141 | 18.66 | 8.0 | 1.330 | 0.3753 | 3.0 |
| 142 | 19.11 | 7.8 | 1.450 | 0.4022 | 2.9 |
| 143 | 19.56 | 7.5 | 1.033 | 0.4300 | 1.5 |
| 144 | 19.97 | 7.3 | 1.097 | 0.3680 | 1.7 |
| 145 | 20.43 | 7.1 | 1.446 | 0.3859 | 2.8 |
| 146 | 21.00 | 6.8 | 1.036 | 0.3733 | 1.7 |
| 147 | 21.79 | 6.4 | 1.207 | 0.3274 | 2.0 |
| 148 | 22.07 | 6.2 | 1.316 | 0.3416 | 2.1 |
| 149 | 22.40 | 6.1 | 1.056 | 0.3499 | 1.5 |
| 150 | 22.66 | 5.9 | 1.018 | 0.3374 | 1.8 |
| 151 | 22.97 | 5.8 | 1.312 | 0.3166 | 2.3 |
| 152 | 23.23 | 5.7 | 1.120 | 0.3046 | 1.8 |
| 153 | 23.61 | 5.5 | 1.063 | 0.3183 | 2.1 |
| 154 | 24.90 | 4.9 | 2.993 | 0.3305 | 10.2 |
| 155 | 25.22 | 4.8 | 1.581 | 0.3189 | 3.2 |
| 156 | 25.55 | 4.7 | 0.802 | 0.3174 | 0.9 |
| 157 | 25.89 | 4.5 | 0.975 | 0.3043 | 1.3 |
| 158 | 26.10 | 4.4 | 1.496 | 0.3435 | 2.7 |
| 159 | 26.46 | 4.3 | 1.145 | 0.4122 | 1.2 |
| 160 | 26.69 | 4.2 | 1.306 | 0.4346 | 1.4 |
| 161 | 27.02 | 4.1 | 0.696 | 0.3922 | 0.4 |
| 162 | 27.40 | 4.0 | 1.210 | 0.4418 | 1.1 |
| 163 | 27.76 | 3.8 | 0.905 | 0.5232 | 0.5 |
| 164 | 28.04 | 3.7 | 0.773 | 0.5031 | 0.4 |
| 165 | 28.32 | 3.6 | 0.663 | 0.4648 | 0.3 |
| 166 | 28.71 | 3.5 | 0.854 | 0.2585 | 2.5 |
| 167 | 28.90 | 3.4 | 0.703 | 0.2541 | 0.5 |
| 168 | 29.10 | 3.4 | 0.675 | 0.2496 | 0.5 |
| 169 | 29.32 | 3.3 | 0.897 | 0.2834 | 0.7 |
| 170 | 29.57 | 3.2 | 0.347 | 0.3285 | 0.1 |
| 171 | 29.82 | 3.2 | 0.635 | 0.2073 | 0.5 |
| 172 | 30.24 | 3.0 | 0.795 | 0.1700 | 0.8 |
| 173 | 30.40 | 3.0 | 0.293 | 0.1411 | 0.2 |
| 174 | 30.50 | 3.0 | 0.289 | 0.1376 | 0.1 |
| 175 | 30.61 | 2.9 | 0.486 | 0.1135 | 0.5 |
| 176 | 30.78 | 2.9 | 0.519 | 0.1002 | 0.5 |
| 177 | 30.94 | 2.8 | 0.490 | 0.1619 | 0.3 |
| 178 | 31.07 | 2.8 | 0.475 | 0.1501 | 0.4 |
| 179 | 31.23 | 2.8 | 0.513 | 0.1805 | 0.5 |
| 180 | 31.49 | 2.7 | 0.618 | 0.1791 | 0.4 |

The heat capacity comes to 2.10 MJ/(m³ K), and the last column to 1.49 W/(m K). The mean mode moves at 0.62 km/s and has a width of 0.21 THz, against a mean spacing between branches of 31.65/180 = 0.18 THz. Weighted by the particle conductivity, the median speed is 2.56 km/s, the median lifetime 6.2 ps and the median mean free path 17 nm.

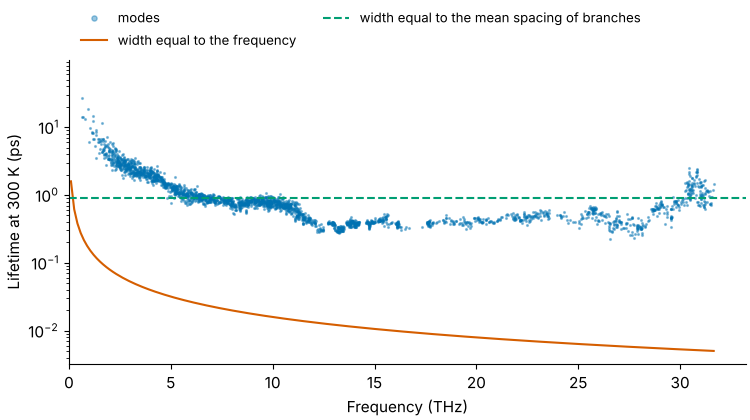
The lifetimes at 300 K of 2,500 modes of F2, picked at random from the mesh's distinct wave vectors. Modes below the dashed line overlap their neighbours, as do some above it where branches crowd. Below the solid line a mode would hardly oscillate, and none of those drawn lies there.

#### The conductivity

Conductivities are in W/(m K). x, y and z are the Cartesian axes in which the conventional cell's unit vectors are a = (1.000, 0.002, −0.004), b = (0.352, 0.936, 0.005), c = (0.067, 0.309, 0.949).

| T (K) | xx | yy | zz | yz | xz | xy | Mean as particles | Mean between branches | Mean in total | Width ÷ frequency, capped at 100%, mean by heat capacity |
| --- | --- | --- | --- | --- | --- | --- | --- | --- | --- | --- |
| 50 | 14.930 | 17.258 | 14.806 | −2.717 | 0.030 | 3.019 | 15.621 | 0.044 | 15.665 | 0.2% |
| 100 | 5.241 | 6.264 | 5.170 | −0.847 | −0.067 | 1.133 | 5.363 | 0.195 | 5.558 | 0.6% |
| 150 | 3.303 | 3.945 | 3.276 | −0.482 | −0.061 | 0.689 | 3.166 | 0.342 | 3.508 | 1.1% |
| 200 | 2.555 | 3.058 | 2.553 | −0.330 | −0.060 | 0.511 | 2.266 | 0.456 | 2.722 | 1.5% |
| 300 | 1.954 | 2.377 | 1.974 | −0.189 | −0.061 | 0.371 | 1.487 | 0.615 | 2.102 | 2.3% |
| 400 | 1.703 | 2.101 | 1.732 | −0.122 | −0.061 | 0.312 | 1.128 | 0.718 | 1.845 | 3.1% |
| 500 | 1.563 | 1.944 | 1.596 | −0.083 | −0.060 | 0.275 | 0.914 | 0.787 | 1.701 | 3.8% |
| 600 | 1.471 | 1.838 | 1.507 | −0.057 | −0.059 | 0.249 | 0.769 | 0.837 | 1.606 | 4.6% |
| 750 | 1.380 | 1.729 | 1.419 | −0.033 | −0.057 | 0.221 | 0.622 | 0.888 | 1.509 | 5.7% |
| 900 | 1.320 | 1.654 | 1.360 | −0.016 | −0.056 | 0.200 | 0.522 | 0.923 | 1.444 | 6.8% |

At 300 K the principal values are 1.73, 1.93 and 2.65, and the terms between branches give 29% of the mean. From 300 to 600 K the mean goes as T to the power −0.39, where particles with a classical heat capacity would give −1. The value at 50 K hangs on few modes, and is the least sure.

With the heat capacity C, the mean conductivity gives the diffusivity κ/C, which sets how fast a change of temperature spreads, and the effusivity √(κC), which sets how much heat a surface takes up.

| T (K) | κ (W/(m K)) | C (MJ/(m³ K)) | Diffusivity (mm²/s) | Effusivity (W √s/(m² K)) |
| --- | --- | --- | --- | --- |
| 100 | 5.56 | 0.915 | 6.08 | 2250 |
| 300 | 2.10 | 2.10 | 1.00 | 2100 |
| 600 | 1.61 | 2.61 | 0.616 | 2050 |

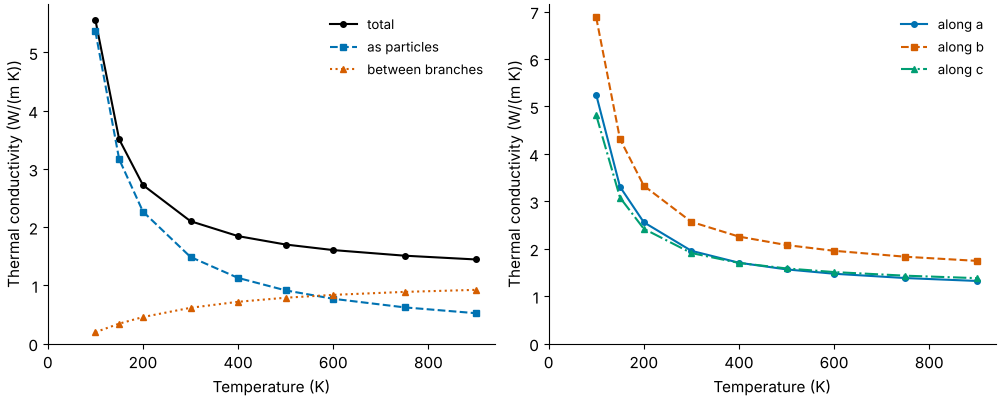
The lattice's thermal conductivity of F2, from the first run (on a mesh, with Lorentzian lines), as the mean over directions with its two parts (left), and in total along the conventional cell's axes (right).

#### Which phonons carry it

| Frequency (THz) | Particle conductivity at 300 K (mW/(m K)) |
| --- | --- |
| 0.00 to 1.58 | 719.5 |
| 1.58 to 3.17 | 514.6 |
| 3.17 to 4.75 | 75.0 |
| 4.75 to 6.33 | 36.2 |
| 6.33 to 7.91 | 27.8 |
| 7.91 to 9.50 | 18.7 |
| 9.50 to 11.08 | 15.8 |
| 11.08 to 12.66 | 5.5 |
| 12.66 to 14.24 | 2.5 |
| 14.24 to 15.83 | 3.8 |
| 15.83 to 17.41 | 4.4 |
| 17.41 to 18.99 | 7.6 |
| 18.99 to 20.57 | 7.5 |
| 20.57 to 22.16 | 6.4 |
| 22.16 to 23.74 | 8.3 |
| 23.74 to 25.32 | 14.0 |
| 25.32 to 26.91 | 8.3 |
| 26.91 to 28.49 | 2.7 |
| 28.49 to 30.07 | 4.9 |
| 30.07 to 31.65 | 3.6 |

| Mean free path up to (nm) | Share of the particle conductivity |
| --- | --- |
| 0.24 | 0.4% |
| 0.48 | 2.5% |
| 0.96 | 8.2% |
| 1.9 | 15.2% |
| 3.9 | 21.2% |
| 7.7 | 33.1% |
| 15 | 46.5% |
| 31 | 67.7% |
| 62 | 86.4% |

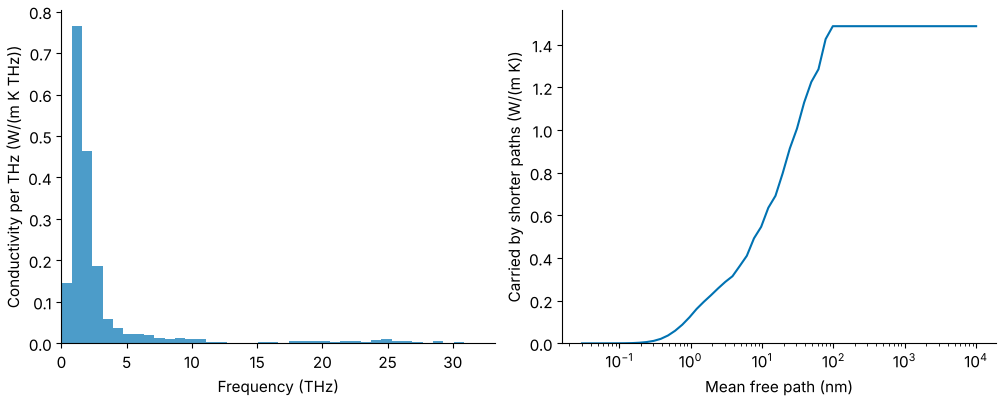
Which phonons of F2 carry the particle part of the conductivity at 300 K, by frequency (left) and accumulated over mean free path (right). Half of it comes from under 1.6 THz, and half from paths shorter than 17 nm.

Walls a distance L apart add a rate of about v/L to each mode. This is the mean conductivity with them, taking the terms between branches as unchanged, beside that of an isotopically pure crystal.

| T (K) | Large crystal | L = 10 nm | L = 30 nm | L = 100 nm | L = 1,000 nm | No isotopes |
| --- | --- | --- | --- | --- | --- | --- |
| 100 | 5.56 | 1.16 | 2.00 | 3.22 | 5.05 | 5.58 |
| 300 | 2.10 | 1.28 | 1.57 | 1.85 | 2.07 | 2.10 |
| 600 | 1.61 | 1.30 | 1.44 | 1.54 | 1.60 | 1.61 |

#### Convergence

At 300 K, as means over directions in W/(m K):

| Run | Wave vectors | Range of the constants (Å) | As particles | Between branches | Total |
| --- | --- | --- | --- | --- | --- |
| Main | 64 | 5.33 | 1.487 | 0.615 | 2.102 |
| Coarser mesh | 27 | 5.33 | 1.278 | 0.606 | 1.884 |
| Coarser mesh and shorter range | 27 | 4.37 | 1.031 | 0.621 | 1.653 |

The runs' differences give an error bar on the mean at 300 K. Where the finer mesh gives more, what a mesh misses is taken to go as its spacing.

| Source | Arithmetic | Change (W/(m K)) |
| --- | --- | --- |
| Mesh, carried on to an endless one | (2.102 − 1.884)/(∛(64/27) − 1) | 0.654 |
| Range of the constants | 1.653 − 1.884 | −0.231 |

The root of the sum of their squares is 0.694 W/(m K).

A finite mesh misses the longest sound waves, and relaxation times treat collisions that keep the crystal momentum as if they resisted the flow. Both tend to make the value too low, and leaving out four-phonon scattering and defects makes it too high.

### The polymorph's values

At 300 K the mean is 2.1 ± 0.7 W/(m K). That bar is the mean's alone, and covers the mesh and the range of the third-order constants, but those constants weren't tested against DFT for F2. It doesn't cover the harmonic supercell's size, four-phonon scattering, the shift of frequencies with temperature or defects, which may matter more.

At 300 K F2 conducts 1.96, 2.57 and 1.91 W/(m K) along its conventional axes a, b and c. Half of its particle part comes from mean free paths under 17 nm, and grains of 30 nm would bring the mean down to 1.57 W/(m K).

In F2 a coarser mesh changes the value at 300 K by −10%, so it isn't converged to better than that. The potential has no spins, so magnetic order, its heat capacity and its coupling to the lattice are left out. No separate long-range electric term is added to the phonons, so the splitting of longitudinal from transverse optical modes is missing at Γ and rough near it. The values are for a perfect crystal, and assume that the phase survives at each temperature.



Further known sources of error: the mesh of k-points or wave vectors.

## Inelastic neutron scattering of polymorph F2

The phonons here are calculated in the learned interatomic potential that was used for the structure search.

A neutron that creates a phonon loses that phonon's energy, so the scattering at each momentum transfer Q maps the spectrum. For one mode of angular frequency ω and eigenvector e, the strength is |Σ b·exp(−Q·U·Q/2)·(Q·e)/√m|²·(n + 1)·ħ/(2ω). Σ runs over the primitive cell's N atoms, b is the natural element's coherent scattering length in pymatgen's table, U the atom's mean square displacement, m its mass and n the mode's occupation. The dynamical matrix is taken at Q with the atoms' positions in its phases, so e already holds the phase factor through which the atoms interfere. S(Q, E) is the sum of the strengths in an energy bin, averaged over the directions of Q, and divided by N and by the bin's width. Modes under 0.1 THz are left out.

Polymorph F2's values are those of ordering F2-1 (P-1, 60 atoms) alone. It stands for 100% of the weight at 300 K, which is its own and that of any other orderings that weren't calculated and are assigned to it. It is periodic, so disorder among the sites isn't included.

### Polymorph F2

The phonons are the learned potential's, from a supercell of 2820 atoms. In each of 40 shells of Q, 0.25 1/Å thick, 100 vectors were drawn at random. The table gives S(Q, E) in thousandths of fm² per meV and atom, averaged over ranges of Q in 1/Å. Empty rows are skipped. Below the optical modes the scattering comes from few of the vectors, and is the least sure. Warming fills the low modes, but its thermal factor also weakens every one-phonon line, so the warm spectrum can lie under the cold one at high energies.

| Energy (meV) | 20 K, Q 0 to 2 | 20 K, Q 2 to 4 | 20 K, Q 4 to 6 | 20 K, Q 6 to 8 | 20 K, Q 8 to 10 | 300 K, Q 2 to 10 |
| --- | --- | --- | --- | --- | --- | --- |
| 0.0 to 2.6 | 0.1 | 0.7 | 11.4 | 11.6 | 16.7 | 63.9 |
| 2.6 to 5.2 | 0.7 | 7.5 | 16.1 | 35.5 | 47.0 | 104.7 |
| 5.2 to 7.9 | 1.1 | 17.5 | 43.7 | 81.2 | 119.7 | 175.7 |
| 7.9 to 10.5 | 1.8 | 29.0 | 71.7 | 133.1 | 181.4 | 201.9 |
| 10.5 to 13.1 | 2.2 | 38.4 | 99.9 | 164.8 | 235.0 | 205.8 |
| 13.1 to 15.7 | 2.1 | 29.4 | 76.4 | 127.8 | 191.4 | 140.9 |
| 15.7 to 18.3 | 1.8 | 24.8 | 61.0 | 108.9 | 148.7 | 104.1 |
| 18.3 to 20.9 | 1.5 | 18.4 | 46.7 | 81.2 | 116.0 | 71.5 |
| 20.9 to 23.6 | 1.6 | 17.4 | 42.0 | 75.0 | 107.6 | 62.5 |
| 23.6 to 26.2 | 1.9 | 18.5 | 46.9 | 83.2 | 110.5 | 62.2 |
| 26.2 to 28.8 | 1.9 | 15.5 | 40.4 | 73.2 | 99.0 | 52.9 |
| 28.8 to 31.4 | 1.2 | 11.3 | 27.0 | 50.3 | 68.5 | 35.2 |
| 31.4 to 34.0 | 1.2 | 11.0 | 30.6 | 49.7 | 70.5 | 35.6 |
| 34.0 to 36.6 | 1.6 | 12.2 | 29.1 | 52.5 | 76.1 | 35.3 |
| 36.6 to 39.3 | 2.1 | 13.2 | 33.9 | 59.1 | 82.5 | 37.1 |
| 39.3 to 41.9 | 2.4 | 12.5 | 32.4 | 56.3 | 77.4 | 33.9 |
| 41.9 to 44.5 | 2.8 | 12.0 | 29.1 | 53.4 | 78.6 | 31.4 |
| 44.5 to 47.1 | 2.6 | 9.8 | 24.7 | 43.1 | 64.7 | 26.3 |
| 47.1 to 49.7 | 0.9 | 4.2 | 9.8 | 18.0 | 27.6 | 11.0 |
| 49.7 to 52.4 | 0.3 | 1.7 | 4.3 | 7.5 | 11.8 | 4.7 |
| 52.4 to 55.0 | 0.8 | 4.1 | 11.1 | 17.7 | 27.2 | 11.7 |
| 55.0 to 57.6 | 0.9 | 5.3 | 13.6 | 23.9 | 35.6 | 15.1 |
| 57.6 to 60.2 | 0.4 | 2.2 | 5.4 | 9.1 | 14.3 | 5.9 |
| 60.2 to 62.8 | 0.8 | 4.5 | 11.7 | 19.2 | 30.9 | 12.9 |
| 62.8 to 65.4 | 0.5 | 3.5 | 8.7 | 14.0 | 22.9 | 9.8 |
| 65.4 to 68.1 | 0.3 | 1.4 | 3.8 | 6.2 | 9.8 | 3.8 |
| 68.1 to 70.7 | 0.0 | 0.1 | 0.3 | 0.7 | 0.7 | 0.4 |
| 70.7 to 73.3 | 0.1 | 1.3 | 2.8 | 5.0 | 7.7 | 3.4 |
| 73.3 to 75.9 | 0.1 | 0.6 | 1.9 | 3.5 | 4.6 | 2.1 |
| 75.9 to 78.5 | 0.1 | 1.2 | 3.0 | 5.3 | 7.7 | 3.3 |
| 78.5 to 81.1 | 0.1 | 1.1 | 2.8 | 5.6 | 8.3 | 3.3 |
| 81.1 to 83.8 | 0.1 | 1.2 | 2.9 | 5.4 | 8.1 | 3.2 |
| 83.8 to 86.4 | 0.1 | 0.9 | 2.1 | 4.1 | 5.6 | 2.4 |
| 86.4 to 89.0 | 0.1 | 0.7 | 1.7 | 3.3 | 4.5 | 1.9 |
| 89.0 to 91.6 | 0.1 | 1.1 | 3.1 | 5.9 | 8.5 | 3.5 |
| 91.6 to 94.2 | 0.2 | 1.7 | 4.3 | 7.5 | 11.8 | 4.7 |
| 94.2 to 96.9 | 0.2 | 1.4 | 3.6 | 7.0 | 10.4 | 4.1 |
| 96.9 to 99.5 | 0.1 | 0.7 | 1.8 | 3.0 | 4.2 | 1.8 |
| 99.5 to 102.1 | 0.1 | 0.2 | 0.8 | 1.6 | 2.0 | 0.8 |
| 102.1 to 104.7 | 0.1 | 0.6 | 1.5 | 2.7 | 3.7 | 1.6 |
| 104.7 to 107.3 | 0.2 | 1.9 | 4.6 | 8.1 | 12.3 | 4.8 |
| 107.3 to 109.9 | 0.2 | 1.3 | 3.3 | 6.0 | 8.5 | 3.4 |
| 109.9 to 112.6 | 0.2 | 1.3 | 3.3 | 6.2 | 9.0 | 3.4 |
| 112.6 to 115.2 | 0.2 | 1.0 | 2.9 | 5.0 | 7.8 | 2.8 |
| 115.2 to 117.8 | 0.4 | 1.4 | 3.5 | 6.3 | 9.2 | 3.5 |
| 117.8 to 120.4 | 0.5 | 1.6 | 4.3 | 7.7 | 11.0 | 4.3 |
| 120.4 to 123.0 | 0.4 | 1.6 | 3.7 | 7.2 | 11.9 | 4.2 |
| 123.0 to 125.7 | 0.3 | 1.1 | 2.5 | 4.8 | 7.1 | 2.6 |
| 125.7 to 128.3 | 0.5 | 2.5 | 6.8 | 11.2 | 17.0 | 5.6 |
| 128.3 to 130.9 | 0.3 | 1.5 | 3.8 | 6.8 | 9.7 | 3.3 |
| 130.9 to 133.5 | 0.0 | 0.0 | 0.0 | 0.0 | 0.0 | 0.0 |

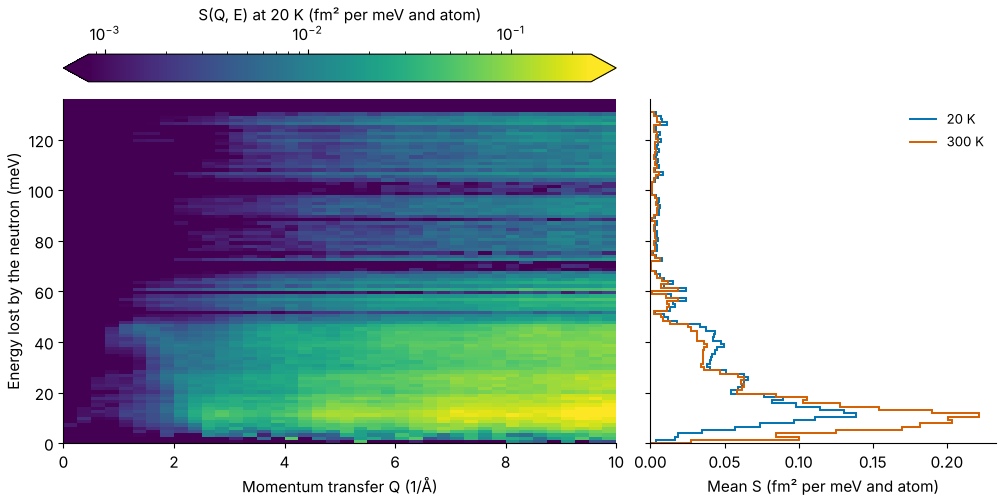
The coherent one-phonon scattering by a powder of F2 at 20 K (left, on a logarithmic scale), and its mean over Q from 2 to 10 1/Å at two temperatures (right). The speckle comes from sampling 100 vectors in each shell of Q.

These are the peaks of the mean spectrum at 20 K. A peak is a bin, 1.31 meV wide, that stands over three combined standard errors above the dip between it and any higher one. The search starts after the first bin that lies wholly above 0.1 THz, and at most the ten highest are listed.

| Energy (meV) | THz | S (fm² per meV and atom) | Standard error of S over ten batches of directions |
| --- | --- | --- | --- |
| 11.1 | 2.69 | 0.1387 | ±0.0021 |
| 17.7 | 4.27 | 0.0897 | ±0.0017 |
| 25.5 | 6.17 | 0.0661 | ±0.0012 |
| 38.6 | 9.34 | 0.0495 | ±0.0007 |
| 56.9 | 13.77 | 0.0239 | ±0.0005 |
| 60.9 | 14.72 | 0.0238 | ±0.0004 |
| 63.5 | 15.35 | 0.0151 | ±0.0005 |
| 72.6 | 17.56 | 0.0082 | ±0.0003 |
| 106.7 | 25.79 | 0.0084 | ±0.0002 |
| 126.3 | 30.54 | 0.0111 | ±0.0003 |

### Limits

The bars cover the sampling alone. Incoherent scattering, absorption, scattering by several phonons and the modes' widths are left out, as is which Q and E an instrument can reach. No separate long-range electric term is added to the phonons, so the splitting of longitudinal from transverse optical modes is missing at Γ and rough near it. The potential has no spins, and magnetic scattering is left out.

## Powder patterns and thermal motion of polymorph F2

DFT here is VASP in r²SCAN+rVV10.

The phonons here are calculated in the learned interatomic potential that was used for the structure search.

A powder pattern is how a laboratory would recognise the phase. The lines' places follow from the cell by Bragg's law, λ = 2d sin θ, and their strengths from the structure factor F = Σ f·exp(−2π² g·U·g)·exp(2πi g·r), summed over the atoms. Here g is the reciprocal vector of length 1/d, r an atom's place, U its tensor of mean square displacements, and f its scattering strength. For X-rays f starts at the atomic number and falls with sin θ/λ, and for neutrons it's a fixed length, which doesn't grow with the atomic number. Both come from standard tables for neutral, natural atoms. The wavelength is set to λ = 1.5406 Å (copper Kα₁) throughout.

Polymorph F2's values are those of ordering F2-1 (P-1, 60 atoms) alone. It stands for 100% of the weight at 300 K, which is its own and that of any other orderings that weren't calculated and are assigned to it. It is periodic, so disorder among the sites isn't included.

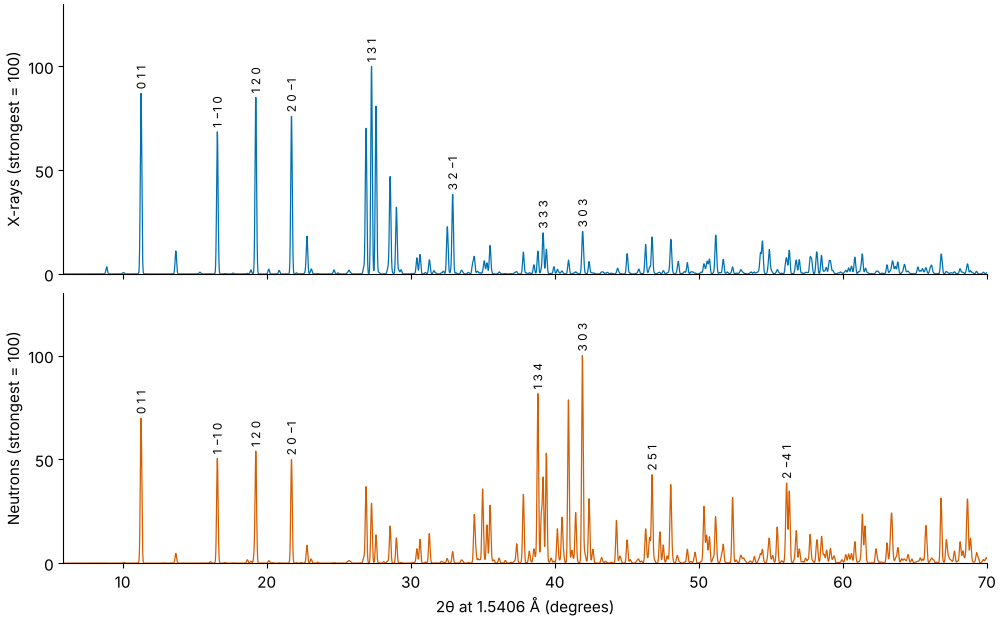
The calculated powder pattern of F2, for X-rays (top) and neutrons (bottom). Lines are given a full width of 0.12°, and some strong peaks are labelled, in the conventional cell of F2, by the reflection that adds the most at their top.

### Polymorph F2

DFT's static cell, in P-1, has a = 9.388, b = 9.785 and c = 10.434 Å, with α = 72.0°, β = 86.0° and γ = 69.5°. The thermal strain comes from the learned potential's phonons in twelve strained cells. To first order it is the elastic compliance times Σ E·γ/V, where E is a mode's energy with its zero-point part, γ its Grüneisen tensor and V the volume. At 300 K that gives 0.32%, 0.14% and 0.09% along a, b and c. The cell then has a = 9.418, b = 9.799 and c = 10.444 Å, with α = 72.2°, β = 85.9° and γ = 69.3°, which is 0.5% larger in volume. The fractional coordinates are left as DFT's.

#### Thermal motion

An atom of mass m has U = Σ E·e·e*/(m·ω²), averaged over the mesh's wave vectors and summed over the branches, where E is a mode's energy with its zero-point part and e the atom's part of its eigenvector. These come from the learned potential's harmonic phonons, on a mesh of 6×6×6. A finite mesh misses a little of the longest waves' motion. At 300 K the distinct sites have the following, in Å², with B = 8π²U for the mean.

| Element and Wyckoff letter | x | y | z | Least U | Middle | Greatest | Mean U | B |
| --- | --- | --- | --- | --- | --- | --- | --- | --- |
| O i | 0.9752 | 0.8337 | 0.5300 | 0.0091 | 0.0225 | 0.0318 | 0.0211 | 1.67 |
| O i | 0.5191 | 0.6462 | 0.5943 | 0.0061 | 0.0081 | 0.0143 | 0.0095 | 0.75 |
| O i | 0.3824 | 0.4894 | 0.8184 | 0.0073 | 0.0141 | 0.0195 | 0.0136 | 1.07 |
| O i | 0.8874 | 0.5200 | 0.6088 | 0.0057 | 0.0170 | 0.0194 | 0.0140 | 1.11 |
| O i | 0.5212 | 0.7090 | 0.3380 | 0.0057 | 0.0062 | 0.0121 | 0.0080 | 0.63 |
| O i | 0.2768 | 0.9010 | 0.5115 | 0.0055 | 0.0166 | 0.0224 | 0.0148 | 1.17 |
| O i | 0.2819 | 0.5989 | 0.5008 | 0.0057 | 0.0141 | 0.0187 | 0.0128 | 1.01 |
| O i | 0.2811 | 0.1781 | 0.2489 | 0.0115 | 0.0252 | 0.0299 | 0.0222 | 1.75 |
| O i | 0.3487 | 0.4702 | 0.1500 | 0.0091 | 0.0260 | 0.0273 | 0.0208 | 1.64 |
| O i | 0.8624 | 0.9747 | 0.2652 | 0.0062 | 0.0079 | 0.0131 | 0.0091 | 0.71 |
| O i | 0.7640 | 0.7141 | 0.0235 | 0.0061 | 0.0166 | 0.0211 | 0.0146 | 1.15 |
| O i | 0.7027 | 0.8271 | 0.4627 | 0.0065 | 0.0141 | 0.0201 | 0.0136 | 1.07 |
| O i | 0.9598 | 0.8453 | 0.8549 | 0.0070 | 0.0147 | 0.0185 | 0.0134 | 1.06 |
| O i | 0.2130 | 0.8530 | 0.2846 | 0.0052 | 0.0134 | 0.0171 | 0.0119 | 0.94 |
| O i | 0.4378 | 0.8127 | 0.0410 | 0.0057 | 0.0149 | 0.0184 | 0.0130 | 1.02 |
| O i | 0.8590 | 0.0455 | 0.0129 | 0.0058 | 0.0067 | 0.0146 | 0.0091 | 0.71 |
| O i | 0.8149 | 0.6194 | 0.2981 | 0.0061 | 0.0071 | 0.0131 | 0.0088 | 0.69 |
| O i | 0.6087 | 0.2162 | 0.1979 | 0.0058 | 0.0181 | 0.0215 | 0.0151 | 1.20 |
| O i | 0.0386 | 0.4529 | 0.1492 | 0.0061 | 0.0152 | 0.0188 | 0.0134 | 1.05 |
| O i | 0.6213 | 0.9214 | 0.1616 | 0.0060 | 0.0147 | 0.0178 | 0.0128 | 1.01 |
| O i | 0.0359 | 0.7370 | 0.1707 | 0.0064 | 0.0140 | 0.0172 | 0.0125 | 0.99 |
| V i | 0.6544 | 0.2554 | 0.5577 | 0.0048 | 0.0055 | 0.0059 | 0.0054 | 0.43 |
| V i | 0.4895 | 0.6133 | 0.7711 | 0.0053 | 0.0070 | 0.0092 | 0.0071 | 0.56 |
| V i | 0.0044 | 0.5736 | 0.2491 | 0.0049 | 0.0051 | 0.0065 | 0.0055 | 0.44 |
| V i | 0.6882 | 0.0641 | 0.1192 | 0.0050 | 0.0056 | 0.0062 | 0.0056 | 0.44 |
| V i | 0.8187 | 0.9327 | 0.4453 | 0.0053 | 0.0068 | 0.0087 | 0.0069 | 0.55 |
| V i | 0.8483 | 0.7318 | 0.8664 | 0.0060 | 0.0075 | 0.0107 | 0.0080 | 0.63 |
| Nb i | 0.0553 | 0.9473 | 0.1634 | 0.0045 | 0.0052 | 0.0079 | 0.0059 | 0.46 |
| Nb i | 0.6040 | 0.7166 | 0.1505 | 0.0049 | 0.0056 | 0.0071 | 0.0059 | 0.46 |
| Sn i | 0.7050 | 0.6191 | 0.4777 | 0.0048 | 0.0054 | 0.0067 | 0.0056 | 0.45 |

| T (K) | Mean U of O | Mean U of V | Mean U of Nb | Mean U of Sn |
| --- | --- | --- | --- | --- |
| 0 | 0.0042 | 0.0015 | 0.0012 | 0.0011 |
| 100 | 0.0060 | 0.0026 | 0.0023 | 0.0021 |
| 200 | 0.0096 | 0.0045 | 0.0040 | 0.0038 |
| 300 | 0.0135 | 0.0064 | 0.0059 | 0.0056 |
| 400 | 0.0176 | 0.0084 | 0.0077 | 0.0075 |
| 600 | 0.0259 | 0.0125 | 0.0115 | 0.0111 |
| 900 | 0.0386 | 0.0187 | 0.0172 | 0.0166 |

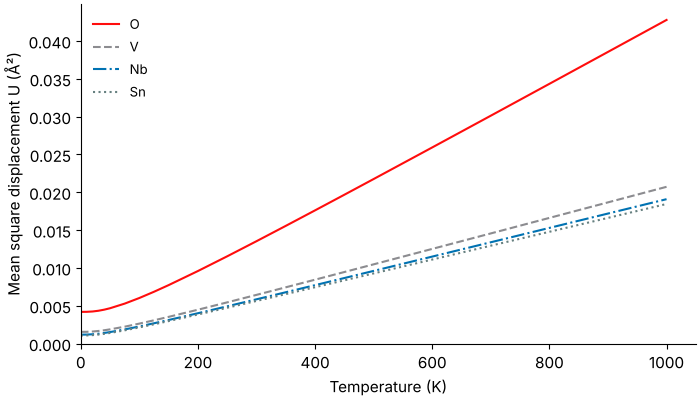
The harmonic mean square displacement along one direction in F2, averaged over directions and over each element's atoms. What remains at 0 K is zero-point motion.

#### The strongest X-ray line, worked through

For 1 3 1, d = 3.2662 Å, so 2θ = 27.28° and sin θ/λ = 0.1531 per Å. Each element's sum is over its atoms in the calculated cell of 60, and holds their phases and thermal factors.

| Element | f (electrons) | Sum, real part | Imaginary part |
| --- | --- | --- | --- |
| O | 6.42 | 7.420 | 0.000 |
| V | 18.55 | 10.990 | 0.000 |
| Nb | 34.72 | 3.459 | 0.000 |
| Sn | 43.12 | 1.915 | 0.000 |

Adding f times each sum gives |F| = 454.2 electrons. The line's strength is |F|² times the number of equivalent reflections, 2, times the Lorentz and polarisation factor (1 + cos²2θ)/(sin²θ·cos θ) = 33.1. Neutrons have the same form without the factor 1 + cos²2θ.

#### Lines

From 2θ = 3.1° to 70°, 252 distinct reflections reach 1% of the strongest for X-rays or for neutrons. These are the 150 strongest. Reflections that overlap are listed apart.

| h k l | d (Å) | 2θ (°) | Equivalents | X-ray F (electrons) | X-ray strength (strongest = 100) | Neutron F (fm) | Neutron strength (strongest = 100) |
| --- | --- | --- | --- | --- | --- | --- | --- |
| 0 0 1 | 9.9345 | 8.89 | 2 | 26.8 | 3.5 | 1.2 | 0.1 |
| 0 1 1 | 7.8361 | 11.28 | 2 | 170.7 | 87.0 | 49.3 | 70.8 |
| 1 0 1 | 6.4598 | 13.70 | 2 | 74.1 | 11.1 | 15.5 | 4.8 |
| 1 −1 0 | 5.3428 | 16.58 | 2 | 223.8 | 68.4 | 61.3 | 51.2 |
| 2 1 0 | 4.6339 | 19.14 | 2 | 18.5 | 0.3 | 18.7 | 3.6 |
| 1 2 0 | 4.6073 | 19.25 | 2 | 290.7 | 84.9 | 73.2 | 54.4 |
| 2 0 −1 | 4.0871 | 21.73 | 2 | 311.4 | 75.8 | 79.0 | 50.0 |
| 2 2 1 | 3.8970 | 22.80 | 2 | 159.9 | 18.1 | 34.5 | 8.7 |
| 1 1 3 | 3.3308 | 26.74 | 2 | 72.9 | 2.7 | 22.2 | 2.6 |
| 0 0 3 | 3.3115 | 26.90 | 2 | 369.3 | 68.1 | 83.6 | 37.1 |
| 1 3 1 | 3.2662 | 27.28 | 2 | 454.2 | 100.0 | 75.2 | 29.3 |
| 2 0 2 | 3.2299 | 27.60 | 2 | 413.0 | 80.7 | 52.1 | 13.8 |
| −1 1 3 | 3.1212 | 28.58 | 2 | 325.8 | 46.6 | 61.7 | 18.1 |
| −2 1 2 | 3.0754 | 29.01 | 2 | 274.3 | 32.0 | 51.7 | 12.3 |
| 3 0 0 | 2.9349 | 30.43 | 2 | 142.1 | 7.8 | 40.9 | 7.0 |
| 2 3 2 | 2.9149 | 30.65 | 2 | 102.8 | 4.0 | 40.8 | 6.9 |
| 0 3 0 | 2.9147 | 30.65 | 2 | 119.0 | 5.4 | 33.7 | 4.7 |
| 2 1 3 | 2.8562 | 31.29 | 2 | 125.1 | 5.7 | 59.3 | 14.0 |
| 2 2 −2 | 2.7503 | 32.53 | 2 | 207.6 | 14.3 | 23.1 | 2.0 |
| 3 2 2 | 2.7471 | 32.57 | 2 | 174.0 | 10.0 | 11.0 | 0.4 |
| 3 2 −1 | 2.7188 | 32.92 | 2 | 341.8 | 37.9 | 39.2 | 5.6 |
| 0 3 3 | 2.6120 | 34.30 | 2 | 126.0 | 4.7 | 3.5 | 0.0 |
| 0 1 4 | 2.6038 | 34.41 | 2 | 155.6 | 7.1 | 81.0 | 22.0 |
| 2 0 3 | 2.5960 | 34.52 | 2 | 23.2 | 0.2 | 40.7 | 5.5 |
| 3 3 0 | 2.5622 | 34.99 | 2 | 37.9 | 0.4 | 105.0 | 35.8 |
| 1 −2 2 | 2.5530 | 35.12 | 2 | 134.7 | 5.1 | 18.8 | 1.1 |
| −1 3 2 | 2.5410 | 35.29 | 2 | 137.6 | 5.3 | 74.3 | 17.6 |
| −3 1 1 | 2.5259 | 35.51 | 2 | 220.5 | 13.4 | 92.5 | 27.0 |
| 1 4 2 | 2.4047 | 37.37 | 2 | 60.1 | 0.9 | 55.7 | 8.9 |
| 1 2 −3 | 2.3765 | 37.83 | 2 | 203.5 | 9.9 | 106.8 | 32.1 |
| 3 1 3 | 2.3517 | 38.24 | 2 | 50.5 | 0.6 | 42.8 | 5.1 |
| 1 3 −2 | 2.3333 | 38.55 | 2 | 136.3 | 4.3 | 46.7 | 5.9 |
| 0 2 −3 | 2.3246 | 38.70 | 2 | 13.2 | 0.0 | 32.1 | 2.8 |
| 1 3 4 | 2.3175 | 38.83 | 2 | 154.5 | 5.4 | 130.4 | 45.7 |
| 4 2 0 | 2.3169 | 38.84 | 2 | 141.3 | 4.5 | 112.4 | 33.9 |
| −1 2 4 | 2.3168 | 38.84 | 2 | 46.4 | 0.5 | 30.6 | 2.5 |
| 2 4 0 | 2.3036 | 39.07 | 2 | 93.2 | 1.9 | 92.3 | 22.6 |
| 3 3 3 | 2.2967 | 39.19 | 2 | 215.3 | 10.2 | 90.2 | 21.5 |
| 1 −3 1 | 2.2965 | 39.20 | 2 | 205.7 | 9.4 | 85.6 | 19.3 |
| 0 4 1 | 2.2840 | 39.42 | 2 | 233.0 | 11.9 | 143.3 | 53.6 |
| 4 1 −1 | 2.2554 | 39.94 | 2 | 114.1 | 2.8 | 17.4 | 0.8 |
| 3 0 −3 | 2.2423 | 40.18 | 2 | 101.2 | 2.1 | 81.3 | 16.7 |
| 3 4 1 | 2.2252 | 40.51 | 2 | 52.9 | 0.6 | 86.1 | 18.4 |
| 2 4 3 | 2.2243 | 40.52 | 2 | 53.2 | 0.6 | 35.9 | 3.2 |
| 1 1 −4 | 2.2194 | 40.62 | 2 | 18.8 | 0.1 | 37.9 | 3.6 |
| 2 0 −4 | 2.2019 | 40.95 | 2 | 174.0 | 6.1 | 179.7 | 78.8 |
| 4 3 1 | 2.1897 | 41.19 | 2 | 10.4 | 0.0 | 50.4 | 6.1 |
| −2 3 1 | 2.1764 | 41.46 | 2 | 70.5 | 1.0 | 101.4 | 24.6 |
| 3 0 3 | 2.1533 | 41.92 | 2 | 286.9 | 15.7 | 206.7 | 100.0 |
| 3 −1 2 | 2.1501 | 41.99 | 2 | 212.0 | 8.5 | 34.2 | 2.7 |
| 4 1 2 | 2.1447 | 42.10 | 2 | 22.9 | 0.1 | 43.4 | 4.4 |
| 4 0 1 | 2.1308 | 42.39 | 2 | 178.9 | 5.9 | 116.9 | 31.4 |
| 1 4 −1 | 2.1183 | 42.65 | 2 | 29.2 | 0.2 | 53.6 | 6.5 |
| 2 1 −4 | 2.0900 | 43.25 | 2 | 46.5 | 0.4 | 32.7 | 2.4 |
| 4 0 −2 | 2.0435 | 44.29 | 2 | 38.7 | 0.3 | 98.9 | 20.8 |
| 1 1 5 | 2.0401 | 44.37 | 2 | 121.4 | 2.5 | 1.4 | 0.0 |
| 1 −3 2 | 2.0340 | 44.51 | 2 | 5.2 | 0.0 | 36.0 | 2.7 |
| 4 2 3 | 2.0117 | 45.03 | 2 | 220.2 | 7.9 | 65.0 | 8.7 |
| 0 4 4 | 1.9590 | 46.31 | 2 | 301.1 | 13.8 | 86.6 | 14.8 |
| −1 4 3 | 1.9475 | 46.60 | 2 | 139.8 | 2.9 | 70.6 | 9.7 |
| 2 5 1 | 1.9411 | 46.76 | 2 | 339.4 | 17.1 | 148.3 | 42.6 |
| 0 3 −3 | 1.9201 | 47.30 | 2 | 40.0 | 0.2 | 87.6 | 14.6 |
| 2 3 5 | 1.9113 | 47.53 | 2 | 101.2 | 1.5 | 68.4 | 8.8 |
| 3 −1 3 | 1.9011 | 47.81 | 2 | 54.7 | 0.4 | 42.8 | 3.4 |
| 3 4 4 | 1.8925 | 48.04 | 2 | 92.8 | 1.2 | 98.6 | 18.0 |
| −3 1 4 | 1.8913 | 48.07 | 2 | 326.2 | 14.9 | 106.2 | 20.8 |
| 3 1 −4 | 1.8877 | 48.17 | 2 | 59.4 | 0.5 | 38.5 | 2.7 |
| 5 2 1 | 1.8725 | 48.58 | 2 | 196.5 | 5.3 | 13.0 | 0.3 |
| −2 1 5 | 1.8502 | 49.21 | 2 | 203.0 | 5.5 | 62.0 | 6.8 |
| 0 5 2 | 1.8311 | 49.75 | 2 | 22.8 | 0.1 | 42.6 | 3.2 |
| 4 4 −1 | 1.8110 | 50.35 | 2 | 142.3 | 2.5 | 76.8 | 10.1 |
| 0 4 −2 | 1.8101 | 50.37 | 2 | 106.6 | 1.4 | 95.0 | 15.4 |
| 1 4 5 | 1.8095 | 50.39 | 2 | 89.0 | 1.0 | 39.6 | 2.7 |
| 3 4 −2 | 1.8046 | 50.54 | 2 | 141.9 | 2.5 | 83.0 | 11.7 |
| 4 2 −3 | 1.8023 | 50.60 | 2 | 194.4 | 4.7 | 39.7 | 2.7 |
| 4 3 4 | 1.7978 | 50.74 | 2 | 56.5 | 0.4 | 43.6 | 3.2 |
| 2 −3 2 | 1.7977 | 50.74 | 2 | 229.0 | 6.5 | 73.8 | 9.2 |
| 2 0 5 | 1.7839 | 51.16 | 2 | 295.9 | 10.6 | 109.1 | 19.8 |
| −2 4 2 | 1.7827 | 51.20 | 2 | 265.1 | 8.5 | 9.4 | 0.1 |
| −4 1 3 | 1.7820 | 51.22 | 2 | 35.3 | 0.2 | 39.5 | 2.6 |
| 2 5 4 | 1.7702 | 51.59 | 2 | 63.0 | 0.5 | 44.9 | 3.3 |
| 3 2 −4 | 1.7666 | 51.70 | 2 | 243.0 | 7.0 | 74.1 | 9.0 |
| 5 0 −1 | 1.7462 | 52.35 | 2 | 161.8 | 3.0 | 141.0 | 31.9 |
| 3 1 5 | 1.7286 | 52.93 | 2 | 125.2 | 1.8 | 39.8 | 2.5 |
| 1 1 6 | 1.7007 | 53.86 | 2 | 78.3 | 0.7 | 44.1 | 3.0 |
| 5 4 0 | 1.6886 | 54.28 | 2 | 179.0 | 3.4 | 37.4 | 2.1 |
| 4 5 3 | 1.6884 | 54.29 | 2 | 236.1 | 5.9 | 21.4 | 0.7 |
| 4 5 0 | 1.6848 | 54.42 | 2 | 324.7 | 11.1 | 60.0 | 5.4 |
| −1 1 6 | 1.6840 | 54.44 | 2 | 211.5 | 4.7 | 29.5 | 1.3 |
| 2 4 −3 | 1.6733 | 54.82 | 2 | 132.0 | 1.8 | 50.8 | 3.8 |
| 4 1 −4 | 1.6709 | 54.90 | 2 | 325.3 | 10.9 | 85.1 | 10.7 |
| −3 1 5 | 1.6643 | 55.14 | 2 | 43.6 | 0.2 | 46.2 | 3.1 |
| 0 0 6 | 1.6557 | 55.45 | 2 | 122.6 | 1.5 | 108.7 | 17.3 |
| 0 5 −1 | 1.6401 | 56.02 | 2 | 169.7 | 2.8 | 53.3 | 4.1 |
| 5 0 2 | 1.6388 | 56.07 | 2 | 159.8 | 2.5 | 98.3 | 13.9 |
| 5 4 3 | 1.6379 | 56.11 | 2 | 79.8 | 0.6 | 91.4 | 12.0 |
| 2 −4 1 | 1.6374 | 56.13 | 2 | 204.8 | 4.1 | 104.3 | 15.6 |
| 2 6 2 | 1.6331 | 56.29 | 2 | 320.7 | 10.0 | 153.4 | 33.6 |
| 2 −1 5 | 1.6221 | 56.70 | 2 | 145.4 | 2.0 | 41.2 | 2.4 |
| 2 1 6 | 1.6201 | 56.78 | 2 | 227.5 | 5.0 | 101.4 | 14.5 |
| 4 0 4 | 1.6149 | 56.98 | 2 | 217.2 | 4.5 | 55.9 | 4.4 |
| −3 2 5 | 1.5956 | 57.73 | 2 | 279.7 | 7.2 | 98.9 | 13.4 |
| 2 5 −2 | 1.5929 | 57.84 | 2 | 258.9 | 6.2 | 27.6 | 1.0 |
| −5 1 2 | 1.5848 | 58.17 | 2 | 238.9 | 5.2 | 61.1 | 5.1 |
| 3 6 3 | 1.5833 | 58.22 | 2 | 135.8 | 1.7 | 42.7 | 2.5 |
| 1 6 1 | 1.5832 | 58.23 | 2 | 222.9 | 4.5 | 62.4 | 5.3 |
| 5 −1 1 | 1.5761 | 58.51 | 2 | 298.8 | 8.0 | 83.1 | 9.3 |
| 5 5 1 | 1.5746 | 58.57 | 2 | 93.9 | 0.8 | 51.6 | 3.6 |
| −1 5 4 | 1.5713 | 58.71 | 2 | 95.0 | 0.8 | 53.5 | 3.8 |
| 0 5 5 | 1.5672 | 58.88 | 2 | 24.4 | 0.1 | 66.3 | 5.9 |
| 3 3 6 | 1.5632 | 59.04 | 2 | 222.7 | 4.3 | 2.7 | 0.0 |
| 1 −2 5 | 1.5607 | 59.15 | 2 | 239.8 | 5.0 | 61.9 | 5.1 |
| 3 6 0 | 1.5358 | 60.21 | 2 | 105.7 | 0.9 | 53.8 | 3.7 |
| 6 2 −1 | 1.5313 | 60.40 | 2 | 184.4 | 2.8 | 57.8 | 4.3 |
| 1 6 4 | 1.5267 | 60.60 | 2 | 208.9 | 3.6 | 57.8 | 4.3 |
| 6 1 1 | 1.5216 | 60.83 | 2 | 165.2 | 2.2 | 54.0 | 3.7 |
| 6 2 2 | 1.5213 | 60.84 | 2 | 248.8 | 5.1 | 70.8 | 6.3 |
| −2 4 5 | 1.5097 | 61.36 | 2 | 340.3 | 9.3 | 137.3 | 23.5 |
| 4 0 −5 | 1.5058 | 61.54 | 2 | 84.7 | 0.6 | 118.9 | 17.6 |
| −2 5 3 | 1.4894 | 62.29 | 2 | 16.9 | 0.0 | 50.0 | 3.1 |
| −1 4 6 | 1.4885 | 62.33 | 2 | 109.5 | 0.9 | 51.8 | 3.3 |
| 0 1 7 | 1.4727 | 63.07 | 2 | 218.5 | 3.6 | 73.2 | 6.4 |
| 3 0 −6 | 1.4679 | 63.30 | 2 | 36.4 | 0.1 | 61.3 | 4.5 |
| 6 3 3 | 1.4668 | 63.36 | 2 | 7.8 | 0.0 | 85.1 | 8.6 |
| 5 5 4 | 1.4659 | 63.40 | 2 | 160.9 | 1.9 | 102.4 | 12.5 |
| 5 0 −4 | 1.4650 | 63.45 | 2 | 89.8 | 0.6 | 56.4 | 3.8 |
| 6 1 −2 | 1.4644 | 63.47 | 2 | 243.7 | 4.4 | 23.1 | 0.6 |
| 2 6 5 | 1.4607 | 63.65 | 2 | 198.0 | 2.9 | 2.7 | 0.0 |
| 2 −5 0 | 1.4600 | 63.69 | 2 | 26.0 | 0.0 | 45.5 | 2.5 |
| 4 6 4 | 1.4574 | 63.81 | 2 | 224.2 | 3.7 | 62.3 | 4.6 |
| 1 1 7 | 1.4564 | 63.86 | 2 | 106.5 | 0.8 | 49.0 | 2.8 |
| 1 2 −6 | 1.4295 | 65.21 | 2 | 206.2 | 3.0 | 18.9 | 0.4 |
| 0 0 7 | 1.4192 | 65.74 | 2 | 120.6 | 1.0 | 58.4 | 3.9 |
| 1 −5 2 | 1.4188 | 65.77 | 2 | 143.3 | 1.4 | 99.9 | 11.3 |
| 3 0 6 | 1.4176 | 65.83 | 2 | 117.8 | 1.0 | 69.0 | 5.4 |
| 6 5 2 | 1.4111 | 66.17 | 2 | 214.8 | 3.1 | 41.4 | 1.9 |
| 5 4 −3 | 1.3989 | 66.82 | 2 | 338.2 | 7.6 | 168.9 | 31.5 |
| 0 4 7 | 1.3978 | 66.88 | 2 | 224.3 | 3.4 | 20.8 | 0.5 |
| 1 0 7 | 1.3922 | 67.19 | 2 | 111.7 | 0.8 | 96.8 | 10.3 |
| 2 7 3 | 1.3907 | 67.27 | 2 | 71.0 | 0.3 | 54.9 | 3.3 |
| 5 5 −2 | 1.3820 | 67.75 | 2 | 107.4 | 0.7 | 65.5 | 4.6 |
| 4 4 −4 | 1.3751 | 68.13 | 2 | 169.5 | 1.8 | 73.9 | 5.9 |
| −6 1 1 | 1.3744 | 68.18 | 2 | 58.1 | 0.2 | 58.6 | 3.7 |
| 4 5 6 | 1.3714 | 68.34 | 2 | 76.7 | 0.4 | 67.2 | 4.8 |
| 2 0 −7 | 1.3671 | 68.59 | 2 | 42.0 | 0.1 | 62.6 | 4.2 |
| 3 −4 2 | 1.3665 | 68.62 | 2 | 109.4 | 0.8 | 90.9 | 8.8 |
| 4 5 −3 | 1.3656 | 68.67 | 2 | 240.1 | 3.6 | 137.6 | 20.2 |
| 3 4 7 | 1.3623 | 68.87 | 2 | 141.9 | 1.3 | 91.2 | 8.8 |
| −3 5 2 | 1.3551 | 69.28 | 2 | 134.4 | 1.1 | 56.7 | 3.4 |
| 3 7 4 | 1.3530 | 69.40 | 2 | 23.2 | 0.0 | 48.8 | 2.5 |

### Limits

Texture, absorption, anomalous scattering and diffuse scattering are left out. Each ordering is periodic, so lines that come only from its order would be weaker, broader or absent in a disordered sample. The neutron pattern is the nuclei's alone, with no magnetic lines. No separate long-range electric term is added to the phonons, so the splitting of longitudinal from transverse optical modes is missing at Γ and rough near it.

## Local structure and the atoms' vibrations of polymorph F2

The phonons here are calculated in the learned interatomic potential that was used for the structure search.

Total scattering and X-ray absorption fine structure see distances between atoms, blurred by vibration. Neighbours tend to move together, so the blur is less than their separate motions would give. For two atoms joined by the unit vector d, the mean square relative displacement is σ² = d·U₁·d + d·U₂·d − 2⟨(d·u₁)(d·u₂)⟩, where U is an atom's own mean square displacement and the last term is summed over all the phonons with their phases.

Polymorph F2's values are those of ordering F2-1 (P-1, 60 atoms) alone. It stands for 100% of the weight at 300 K, which is its own and that of any other orderings that weren't calculated and are assigned to it. It is periodic, so disorder among the sites isn't included.

### Polymorph F2

The phonons are the learned potential's, from a supercell of 2820 atoms and a mesh of 6×6×6 wave vectors. Distances are those of its static structure, with no thermal expansion.

#### Near contacts

Each row is a set of contacts that symmetry makes equal, in the first shell of its two elements. Two elements are listed if their shortest distance is within 1.25 times the larger of their nearest-neighbour distances. A shell ends at the widest gap in their distances that begins within 1.35 times the shortest. σ² is in Å². The last column is the share of the two atoms' separate motion at 300 K that their moving together removes.

| Pair | Length (Å) | In the primitive cell | σ² at 20 K | σ² at 100 K | σ² at 200 K | σ² at 300 K | σ² at 450 K | σ² at 600 K | Correlation |
| --- | --- | --- | --- | --- | --- | --- | --- | --- | --- |
| V–O | 1.586 | 2 | 0.0014 | 0.0014 | 0.0014 | 0.0014 | 0.0015 | 0.0016 | 94% |
| V–O | 1.597 | 2 | 0.0014 | 0.0014 | 0.0014 | 0.0014 | 0.0015 | 0.0017 | 92% |
| V–O | 1.597 | 2 | 0.0014 | 0.0014 | 0.0014 | 0.0014 | 0.0015 | 0.0017 | 92% |
| V–O | 1.637 | 2 | 0.0015 | 0.0015 | 0.0015 | 0.0016 | 0.0017 | 0.0020 | 87% |
| V–O | 1.656 | 2 | 0.0015 | 0.0015 | 0.0016 | 0.0016 | 0.0018 | 0.0021 | 86% |
| V–O | 1.658 | 2 | 0.0016 | 0.0016 | 0.0016 | 0.0017 | 0.0019 | 0.0022 | 86% |
| V–O | 1.677 | 2 | 0.0015 | 0.0015 | 0.0016 | 0.0016 | 0.0018 | 0.0021 | 87% |
| V–O | 1.705 | 2 | 0.0017 | 0.0017 | 0.0017 | 0.0018 | 0.0020 | 0.0024 | 85% |
| V–O | 1.718 | 2 | 0.0017 | 0.0017 | 0.0017 | 0.0018 | 0.0021 | 0.0024 | 89% |
| V–O | 1.739 | 2 | 0.0018 | 0.0018 | 0.0019 | 0.0020 | 0.0023 | 0.0028 | 82% |
| V–O | 1.749 | 2 | 0.0019 | 0.0019 | 0.0020 | 0.0022 | 0.0026 | 0.0030 | 81% |
| V–O | 1.756 | 2 | 0.0019 | 0.0019 | 0.0020 | 0.0022 | 0.0026 | 0.0031 | 83% |
| V–O | 1.761 | 2 | 0.0020 | 0.0020 | 0.0021 | 0.0023 | 0.0027 | 0.0032 | 86% |
| V–O | 1.778 | 2 | 0.0020 | 0.0020 | 0.0021 | 0.0022 | 0.0026 | 0.0032 | 81% |
| V–O | 1.789 | 2 | 0.0020 | 0.0020 | 0.0021 | 0.0023 | 0.0027 | 0.0033 | 87% |
| V–O | 1.802 | 2 | 0.0021 | 0.0021 | 0.0023 | 0.0025 | 0.0031 | 0.0037 | 83% |
| V–O | 1.806 | 2 | 0.0020 | 0.0020 | 0.0021 | 0.0023 | 0.0027 | 0.0032 | 81% |
| V–O | 1.811 | 2 | 0.0021 | 0.0021 | 0.0023 | 0.0026 | 0.0031 | 0.0038 | 76% |
| V–O | 1.857 | 2 | 0.0022 | 0.0022 | 0.0024 | 0.0026 | 0.0032 | 0.0039 | 79% |
| V–O | 1.861 | 2 | 0.0021 | 0.0022 | 0.0024 | 0.0027 | 0.0033 | 0.0041 | 76% |
| V–O | 1.888 | 2 | 0.0022 | 0.0023 | 0.0024 | 0.0028 | 0.0034 | 0.0042 | 76% |
| V–O | 1.917 | 2 | 0.0024 | 0.0025 | 0.0027 | 0.0030 | 0.0038 | 0.0046 | 74% |
| V–O | 1.947 | 2 | 0.0025 | 0.0025 | 0.0029 | 0.0035 | 0.0045 | 0.0056 | 69% |
| V–O | 1.949 | 2 | 0.0025 | 0.0025 | 0.0028 | 0.0034 | 0.0043 | 0.0054 | 72% |
| V–O | 2.046 | 2 | 0.0033 | 0.0035 | 0.0041 | 0.0050 | 0.0067 | 0.0085 | 64% |
| V–O | 2.072 | 2 | 0.0036 | 0.0038 | 0.0046 | 0.0058 | 0.0079 | 0.0101 | 58% |
| Nb–O | 1.772 | 2 | 0.0015 | 0.0015 | 0.0015 | 0.0016 | 0.0017 | 0.0020 | 86% |
| Nb–O | 1.783 | 2 | 0.0015 | 0.0015 | 0.0015 | 0.0016 | 0.0018 | 0.0021 | 84% |
| Nb–O | 1.879 | 2 | 0.0019 | 0.0020 | 0.0021 | 0.0023 | 0.0028 | 0.0034 | 84% |
| Nb–O | 1.914 | 2 | 0.0022 | 0.0023 | 0.0025 | 0.0029 | 0.0037 | 0.0046 | 81% |
| Nb–O | 1.932 | 2 | 0.0021 | 0.0022 | 0.0024 | 0.0028 | 0.0036 | 0.0044 | 77% |
| Nb–O | 1.936 | 2 | 0.0021 | 0.0021 | 0.0023 | 0.0026 | 0.0033 | 0.0040 | 77% |
| Nb–O | 2.003 | 2 | 0.0023 | 0.0024 | 0.0026 | 0.0031 | 0.0039 | 0.0049 | 74% |
| Nb–O | 2.028 | 2 | 0.0024 | 0.0025 | 0.0029 | 0.0034 | 0.0044 | 0.0055 | 69% |
| Nb–O | 2.168 | 2 | 0.0028 | 0.0030 | 0.0039 | 0.0051 | 0.0069 | 0.0089 | 62% |
| Nb–O | 2.170 | 2 | 0.0032 | 0.0036 | 0.0049 | 0.0065 | 0.0091 | 0.0118 | 55% |
| Nb–O | 2.219 | 2 | 0.0033 | 0.0035 | 0.0042 | 0.0053 | 0.0072 | 0.0093 | 53% |
| Nb–O | 2.296 | 2 | 0.0035 | 0.0038 | 0.0050 | 0.0064 | 0.0089 | 0.0115 | 47% |
| Sn–O | 1.979 | 2 | 0.0020 | 0.0020 | 0.0022 | 0.0025 | 0.0031 | 0.0038 | 81% |
| Sn–O | 2.014 | 2 | 0.0020 | 0.0021 | 0.0024 | 0.0028 | 0.0036 | 0.0045 | 73% |
| Sn–O | 2.027 | 2 | 0.0021 | 0.0022 | 0.0024 | 0.0028 | 0.0035 | 0.0044 | 77% |
| Sn–O | 2.049 | 2 | 0.0023 | 0.0024 | 0.0027 | 0.0032 | 0.0041 | 0.0051 | 74% |
| Sn–O | 2.058 | 2 | 0.0023 | 0.0024 | 0.0029 | 0.0035 | 0.0046 | 0.0059 | 72% |
| Sn–O | 2.074 | 2 | 0.0025 | 0.0026 | 0.0029 | 0.0034 | 0.0044 | 0.0056 | 69% |

Where a shell is narrow, a measurement sees its thermal σ² and the static variance of its lengths added together. By kind, and split at any gap of over 0.2 Å, these are:

| Pair | Contacts in the primitive cell | Mean length (Å) | Static variance (Å²) | Thermal σ² at 20 K (Å²) | At 300 K | Range of lengths (Å) | Range of σ² at 300 K |
| --- | --- | --- | --- | --- | --- | --- | --- |
| V–O | 52 | 1.783 | 0.0168 | 0.0020 | 0.0024 | 1.586 to 2.072 | 0.0014 to 0.0058 |
| Nb–O | 24 | 2.008 | 0.0269 | 0.0024 | 0.0036 | 1.772 to 2.296 | 0.0016 to 0.0065 |
| Sn–O | 12 | 2.033 | 0.0010 | 0.0022 | 0.0030 | 1.979 to 2.074 | 0.0025 to 0.0035 |

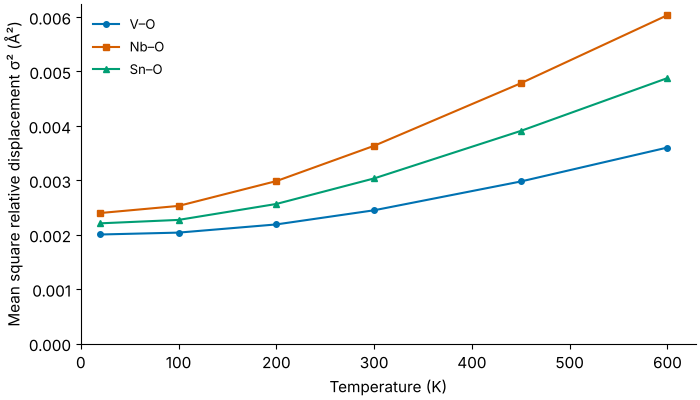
The mean σ² of each kind of near contact in F2. A stiff bond has a small value that rises slowly.

#### Pair distribution

Every pair within 13.5 Å adds a Gaussian of variance σ² at its distance. With ρᵢⱼ(r) the pairs of two elements per Å and per atom, each counted from both of its atoms, ρ the atoms per Å³ and w an element's weight, G(r) = Σ wᵢ·wⱼ·ρᵢⱼ(r)/(⟨w⟩²·r) − 4πr·ρ. Here ρ = 1/14.298. For X-rays w is taken as the atomic number, and for neutrons it is the natural element's scattering length in pymatgen's table. That length is negative for V, whose pairs with the other elements give negative peaks. At 300 K, in 1/Å²:

| r (Å) | X-rays | neutrons |
| --- | --- | --- |
| 1.20 | −1.05 | −1.05 |
| 1.30 | −1.14 | −1.14 |
| 1.40 | −1.23 | −1.23 |
| 1.50 | −1.26 | −1.33 |
| 1.60 | 0.30 | −1.61 |
| 1.70 | 0.94 | −1.53 |
| 1.80 | 1.91 | −0.43 |
| 1.90 | 1.43 | 0.34 |
| 2.00 | 2.12 | 1.49 |
| 2.10 | 0.36 | 0.07 |
| 2.20 | −1.00 | −0.88 |
| 2.30 | −1.56 | −1.45 |
| 2.40 | −1.96 | −1.78 |
| 2.50 | −2.01 | −1.26 |
| 2.60 | −1.81 | 0.15 |
| 2.70 | −1.27 | 3.25 |
| 2.80 | −0.97 | 5.08 |
| 2.90 | −1.24 | 3.88 |
| 3.00 | −1.64 | 1.62 |
| 3.10 | −1.34 | −0.22 |
| 3.20 | −0.86 | −0.99 |
| 3.30 | 0.22 | −0.95 |
| 3.40 | 0.29 | −1.47 |
| 3.50 | 1.67 | −1.86 |
| 3.60 | 3.08 | −1.75 |
| 3.70 | 2.70 | −1.30 |
| 3.80 | 0.78 | −0.78 |
| 3.90 | −0.16 | −0.32 |
| 4.00 | −0.03 | 0.33 |
| 4.10 | 0.15 | 0.15 |
| 4.20 | 0.15 | −0.51 |
| 4.30 | 0.36 | −0.68 |
| 4.40 | 0.61 | −0.52 |
| 4.50 | 0.39 | −0.29 |
| 4.60 | 0.32 | 0.05 |
| 4.70 | 0.34 | 0.28 |
| 4.80 | −0.14 | 0.04 |
| 4.90 | −0.39 | 0.04 |
| 5.00 | −0.79 | 0.54 |
| 5.10 | −0.96 | 1.22 |
| 5.20 | −1.04 | 1.45 |
| 5.30 | −1.36 | 1.25 |
| 5.40 | −0.63 | 1.20 |
| 5.50 | 1.37 | 1.31 |
| 5.60 | 2.14 | 1.07 |
| 5.70 | 0.00 | 0.13 |
| 5.80 | −1.74 | −0.88 |
| 5.90 | −2.26 | −1.52 |
| 6.00 | −2.29 | −1.69 |
| 6.10 | −1.42 | −1.56 |
| 6.20 | −0.08 | −1.42 |
| 6.30 | 0.47 | −1.20 |
| 6.40 | 0.83 | −0.63 |
| 6.50 | 0.66 | −0.18 |
| 6.60 | 0.86 | 0.19 |
| 6.70 | 1.22 | 0.30 |
| 6.80 | 0.96 | 0.08 |
| 6.90 | 1.06 | 0.39 |
| 7.00 | 1.36 | 1.07 |
| 7.10 | 0.78 | 1.20 |
| 7.20 | 0.33 | 0.95 |
| 7.30 | 0.56 | 0.70 |
| 7.40 | 0.21 | 0.28 |
| 7.50 | −0.92 | −0.05 |
| 7.60 | −1.39 | −0.02 |
| 7.70 | −0.79 | 0.18 |
| 7.80 | 0.66 | 0.47 |
| 7.90 | 1.66 | 0.65 |
| 8.00 | 1.24 | 0.25 |

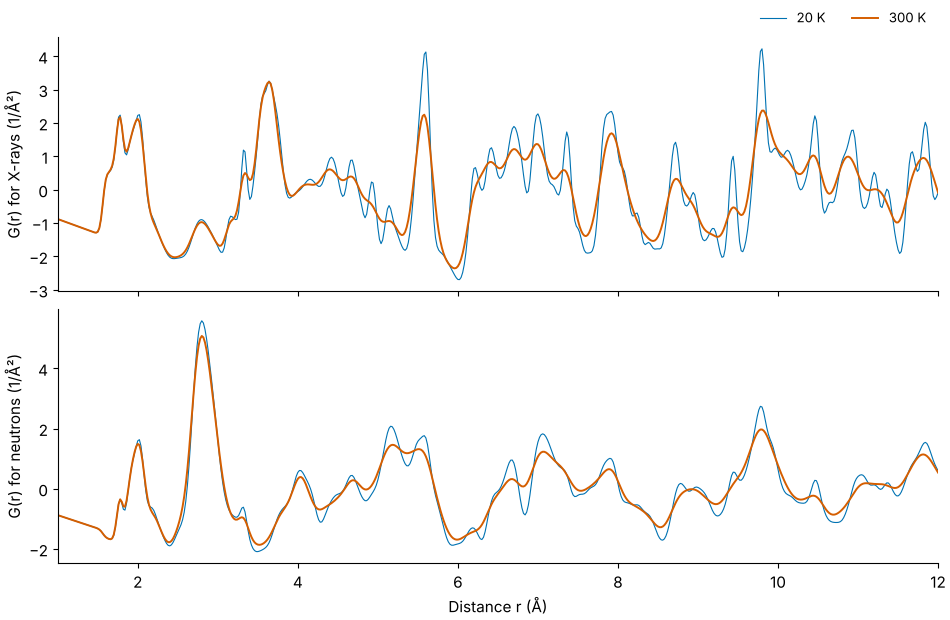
The reduced pair distribution function of F2 at 20 and 300 K, weighted for X-rays and for neutrons. The peaks' widths come from harmonic vibration alone, with no instrument's blur.

#### Kinetic energies and isotopes

An atom's kinetic energy K is half of its share of every mode's energy, and its mean force constant is its mass times its mean square angular frequency. K exceeds the classical 3kT/2 by an amount that, when hot, goes as the force constant over the mass, so among one element's sites the stiffest draws the heavy isotopes most. Modes too soft to count elsewhere are given their classical energy here. For a nominal isotope one unit heavier than the element's mean mass m, whether or not it has one, ln β = (K/kT − 3/2)/(m + 1), to first order in the mass. For the first site below at 300 K that is (55.671/25.852 − 1.5)/(16.00 + 1) = 38.44×10⁻³. Between two phases at equilibrium the difference of their 1000 ln β is the vibrational part of the fractionation, per thousand. In the heaviest elements the nucleus's size matters more.

| Element | Atoms | Nearest neighbour (Å) | K at 20 K (meV) | K at 300 K | K at 600 K | Force constant (N/m) | 1000 ln β at 300 K | At 600 K |
| --- | --- | --- | --- | --- | --- | --- | --- | --- |
| O | 2 | 1.597 | 37.321 | 55.671 | 87.644 | 277 | 38.44 | 11.48 |
| O | 2 | 1.806 | 43.935 | 56.415 | 87.373 | 260 | 40.13 | 11.17 |
| O | 2 | 1.789 | 40.292 | 55.018 | 86.712 | 244 | 36.96 | 10.42 |
| O | 2 | 1.677 | 40.271 | 56.282 | 87.799 | 279 | 39.83 | 11.65 |
| O | 2 | 1.917 | 43.147 | 55.284 | 86.602 | 238 | 37.56 | 10.29 |
| O | 2 | 1.739 | 37.310 | 54.088 | 86.371 | 238 | 34.84 | 10.03 |
| O | 2 | 1.656 | 40.419 | 56.090 | 87.658 | 274 | 39.39 | 11.49 |
| O | 2 | 1.586 | 38.149 | 56.212 | 87.995 | 287 | 39.67 | 11.88 |
| O | 2 | 1.597 | 37.586 | 55.760 | 87.688 | 278 | 38.64 | 11.53 |
| O | 2 | 1.857 | 42.975 | 55.409 | 86.711 | 241 | 37.85 | 10.42 |
| O | 2 | 1.756 | 38.391 | 54.097 | 86.261 | 233 | 34.86 | 9.90 |
| O | 2 | 1.718 | 41.776 | 56.492 | 87.731 | 274 | 40.31 | 11.58 |
| O | 2 | 1.761 | 40.057 | 54.725 | 86.532 | 239 | 36.29 | 10.21 |
| O | 2 | 1.783 | 41.104 | 56.109 | 87.538 | 269 | 39.44 | 11.36 |
| O | 2 | 1.772 | 41.790 | 56.680 | 87.902 | 279 | 40.74 | 11.77 |
| O | 2 | 1.888 | 42.404 | 55.448 | 86.830 | 246 | 37.93 | 10.55 |
| O | 2 | 1.778 | 42.271 | 55.313 | 86.756 | 244 | 37.63 | 10.47 |
| O | 2 | 1.705 | 38.575 | 55.003 | 86.949 | 254 | 36.92 | 10.69 |
| O | 2 | 1.749 | 39.382 | 54.680 | 86.587 | 242 | 36.19 | 10.28 |
| O | 2 | 1.637 | 39.659 | 55.718 | 87.472 | 270 | 38.55 | 11.28 |
| O | 2 | 1.658 | 39.421 | 55.128 | 87.002 | 255 | 37.21 | 10.75 |
| V | 2 | 1.656 | 33.364 | 50.059 | 83.760 | 522 | 8.40 | 2.31 |
| V | 2 | 1.597 | 37.873 | 54.387 | 86.489 | 765 | 11.62 | 3.33 |
| V | 2 | 1.658 | 39.274 | 54.710 | 86.595 | 770 | 11.86 | 3.37 |
| V | 2 | 1.637 | 33.778 | 50.438 | 84.005 | 544 | 8.68 | 2.40 |
| V | 2 | 1.597 | 37.709 | 54.260 | 86.427 | 760 | 11.53 | 3.30 |
| V | 2 | 1.586 | 36.988 | 53.873 | 86.161 | 736 | 11.24 | 3.20 |
| Nb | 2 | 1.783 | 23.768 | 45.366 | 81.115 | 541 | 2.71 | 0.73 |
| Nb | 2 | 1.772 | 24.019 | 45.544 | 81.221 | 558 | 2.79 | 0.75 |
| Sn | 2 | 1.979 | 19.132 | 42.994 | 79.763 | 423 | 1.36 | 0.36 |

### Limits

The motion is harmonic, so the peaks are symmetric. These values have no error bar of their own. The potential has no spins, so magnetic order, its heat capacity and its coupling to the lattice are left out. No separate long-range electric term is added to the phonons, so the splitting of longitudinal from transverse optical modes is missing at Γ and rough near it.
